# Simulated properties of Yb4Pb3Se3N12, polymorph S25

The nominal charges in Yb4Pb3Se3N12 are Yb +3, Pb +4, Se +4 and N -3. A structure search gave the polymorphs and their orderings their names. “The learned potential” is the interatomic potential of that search. Our DFT code, like VASP, is a plane-wave DFT code. r²SCAN+EpsX is a hybrid whose share of exact exchange is set by the crystal's calculated ε∞. These logs supplement a report on the compound, whose other calculations supply the inputs that aren't derived here.

S25, an ordered state, as partly relaxed in r²SCAN+rVV10 with no U, in fractional coordinates:
P1; a 3.918, b 4.701, c 26.381, α 85.1, β 88.7, γ 89.9
Yb 0.531 0.647 0.144
Yb 0.057 0.790 0.857
Yb 0.037 0.170 0.097
Yb 0.551 0.269 0.900
Pb 0.508 0.104 0.235
Pb 0.533 0.724 0.995
Pb 0.074 0.334 0.764
Se 0.012 0.623 0.233
Se 0.037 0.229 0.987
Se 0.572 0.830 0.772
N 0.025 0.231 0.563
N 0.994 0.300 0.383
N 0.550 0.770 0.904
N 0.037 0.666 0.102
N 0.983 0.058 0.538
N 0.491 0.696 0.626
N 0.559 0.504 0.650
N 0.486 0.807 0.448
N 0.059 0.293 0.854
N 0.530 0.152 0.142
N 0.012 0.136 0.356
N 0.505 0.611 0.474
Yb has 4 N at 2.24–2.37 Å; Pb has 1 N at 2.36–2.44 Å; N–N contacts of 1.10 Å.
By those neighbours, the Yb polyhedra share corners and edges with one another and form sheets; no two Pb share an anion; no two Se share an anion. All the bonds between cations and anions together form isolated groups and sheets.

A calculation below may use another cell or other axes, or relax the structure again.

## Magnetism of Yb4Pb3Se3N12, polymorph S25

These runs look for the magnetic ground state. They fix a Hubbard U, try several fillings of the open shells, and go on to compare spin orders where there are any to compare.

Starting structure, polymorph S25, from a relaxation in r²SCAN+rVV10 that didn't meet its tolerances
atoms  volume (Å³ an atom)
22     21.999

Our DFT code, linear response in r²SCAN+U, polymorph S25, in a first state, with U in = Yb 4.0 eV, cell repeated 2×2×1
Crystal: 88 atoms, lattice volume = 1935.878 Å³
The response gave no U.

Mean energy of the shell's filled levels (eV), polymorph S25, and the U at which r²SCAN+U meets HSE06: U in + (HSE06 − at U in) / (at U in + 1 − at U in)
element  measured from                      HSE06  at U in  at U in + 1  U (eV)
Yb       the mean of the filled N p levels  0.12   0.386    -0.342       4.37

Our DFT code, linear response in r²SCAN+U, polymorph S25, in the lowest state of the search below, with U in = Yb 4.37 eV, cell repeated 2×2×1
Crystal: 88 atoms, lattice volume = 1935.878 Å³
Yb (atom 15 and its equivalents): n₀ = 13.0057, χ₀ = -0.0350 eV⁻¹, χ = -0.0326 eV⁻¹, U = 2.096 eV
Yb (atom 16 and its equivalents): n₀ = 13.0146, χ₀ = -0.1613 eV⁻¹, χ = -0.0566 eV⁻¹, U = 11.472 eV
Yb (atom 17 and its equivalents): n₀ = 13.0179, χ₀ = -0.0594 eV⁻¹, χ = -0.0504 eV⁻¹, U = 2.993 eV
Yb (atom 18 and its equivalents): n₀ = 13.0514, χ₀ = -1.0135 eV⁻¹, χ = -0.1356 eV⁻¹, U = 6.499 eV

Mean energy of the shell's filled levels (eV), polymorph S25, and the U at which r²SCAN+U meets HSE06: U in + (HSE06 − at U in) / (at U in + 1 − at U in)
element  measured from                      HSE06  at U in  at U in + 1  U (eV)
Yb       the mean of the filled N p levels  0.119  0.06     -0.667       4.29

U by element, polymorph S25. The U used comes from the state before the last search, as the mean over that element's sites, and the last column is how far it moves when recalculated in that search's lowest state
element  U used (eV)  from              change (eV)
Yb       4.37         matched to HSE06  -0.08

Occupation-matrix control in r²SCAN+U, polymorph S25, Yb with 13 electrons: 11 of 11 starts converged (its two orbital bases give 11 distinct high-spin fillings), and the lowest 10 are listed.

start                                                                                     above lowest (eV an ion)  gap (eV)  moments (μB)
↑ x3 y3 z3 x(y2-z2) y(z2-x2) z(x2-y2) xyz, ↓ y3 z3 x(y2-z2) y(z2-x2) z(x2-y2) xyz         0.0000                    0.06      Yb |m| 0.93 to 0.98
↑ x3 y3 z3 x(y2-z2) y(z2-x2) z(x2-y2) xyz, ↓ x3 z3 x(y2-z2) y(z2-x2) z(x2-y2) xyz         0.0000                    0.06      Yb |m| 0.93 to 0.98
↑ z3 xz2 yz2 z(x2-y2) xyz x(x2-3y2) y(3x2-y2), ↓ z3 xz2 yz2 z(x2-y2) xyz y(3x2-y2)        0.0000                    0.06      Yb |m| 0.93 to 0.98
↑ z3 xz2 yz2 z(x2-y2) xyz x(x2-3y2) y(3x2-y2), ↓ z3 xz2 yz2 z(x2-y2) xyz x(x2-3y2)        0.0000                    0.06      Yb |m| 0.93 to 0.98
↑ z3 xz2 yz2 z(x2-y2) xyz x(x2-3y2) y(3x2-y2), ↓ z3 xz2 z(x2-y2) xyz x(x2-3y2) y(3x2-y2)  0.0007                    0.06      Yb |m| 0.93 to 0.98
↑ z3 xz2 yz2 z(x2-y2) xyz x(x2-3y2) y(3x2-y2), ↓ z3 yz2 z(x2-y2) xyz x(x2-3y2) y(3x2-y2)  0.0581                    0.03      Yb |m| 0.93 to 0.99
↑ x3 y3 z3 x(y2-z2) y(z2-x2) z(x2-y2) xyz, ↓ x3 y3 z3 x(y2-z2) z(x2-y2) xyz               0.0584                    0.03      Yb |m| 0.93 to 0.99
↑ x3 y3 z3 x(y2-z2) y(z2-x2) z(x2-y2) xyz, ↓ x3 y3 z3 y(z2-x2) z(x2-y2) xyz               0.0586                    0.03      Yb |m| 0.93 to 0.99
↑ x3 y3 z3 x(y2-z2) y(z2-x2) z(x2-y2) xyz, ↓ x3 y3 z3 x(y2-z2) y(z2-x2) xyz               0.0903                    0.00      Yb |m| 0.93 to 1.00
↑ x3 y3 z3 x(y2-z2) y(z2-x2) z(x2-y2) xyz, ↓ x3 y3 x(y2-z2) y(z2-x2) z(x2-y2) xyz         0.0939                    0.04      Yb |m| 0.91 to 0.97

The routes to the ground state at that U, polymorph S25. Each is named for its start, which the run is free to leave. The fillings tried have the nominal charge's count of electrons, or one within an electron of it. Where none of them beat the state that the search began with, an element's lowest filling is that state's
route                          E (eV)         gap (eV)  moments (μB)
lowest of all                  -112050.67691  0.094     Yb -0.97,+0.97,+0.96,-0.94
each element's lowest filling  -112050.67605  0.058     Yb +0.98,+0.97,+0.96,+0.93
Our code's search              -112050.67691  0.094     Yb -0.97,+0.97,+0.96,-0.94
U-ramping                      not converged            none

Unlike fillings after relaxation of the cell and atoms in r²SCAN+U+D4, polymorph S25. The spin orders are calculated on filling 1
state      atoms  volume (Å³ an atom)  space group  E (eV)         gap (eV)  moments (μB)
filling 1  22     22.229               P1           -112052.47602  0.506     Yb +0.97,+0.97,+0.97,+0.97
filling 2  22     22.177               P1           -112052.47538  0.496     Yb +0.97,+0.97,+0.97,+0.97

The primitive cell to which the supercells and wavevectors below refer, and its spins, polymorph S25
a =   3.8790  -0.0006   0.0178  (Å; length 3.879)
b =   0.0008   4.6998   0.0033  (Å; length 4.700)
c =   0.4128   2.3306  26.8284  (Å; length 26.933)
element  fractional position   moment (μB)
Yb       0.5198 0.6486 0.1411  +0.97
Yb       0.0582 0.7866 0.8623  +0.97
Yb       0.0260 0.1710 0.0966  +0.97
Yb       0.5523 0.2652 0.9049  +0.97

Collinear spin orders in r²SCAN+U, polymorph S25, with the occupation matrices held (which in tests changed such energies by up to about a third): the lowest 14 of 41, each against parallel spins in its own supercell (rows of the matrix on the primitive cell)
supercell    spins         above parallel (meV a primitive cell)  gap (eV)
100/011/002  uududdud      -4.637                                 0.21
100/011/002  udddduuu      -4.625                                 0.21
100/011/002  ududdudu      -4.608                                 0.21
100/011/002  udduduud      -4.575                                 0.21
100/011/002  uuuudddd      -4.565                                 0.21
100/011/002  uudddduu      -4.558                                 0.21
100/011/002  uuuddddu      -4.543                                 0.21
100/011/002  uduududd      -4.501                                 0.21
100/011/003  uuuuuudddddu  -4.391                                 0.20
101/011/002  uuuudddd      -4.378                                 0.22
101/011/002  uuuddddu      -4.357                                 0.22
100/011/003  uududuududuu  -4.343                                 0.20
100/011/003  uuududdddduu  -4.333                                 0.20
101/011/003  uduuuddududd  -4.304                                 0.43

The order that is called the lowest from here on, polymorph S25
uududdud in 100/011/002

Orders of polymorph S25 that are left out of that ranking and of the fit
supercell    spins     above parallel (meV a primitive cell)  why
100/010/001  uudu      -3.150                                 It lies far off the others' fit, as when an f shell's orbitals turn.
100/010/001  uddd      -3.110                                 It lies far off the others' fit, as when an f shell's orbitals turn.
100/010/001  uuud      -1.096                                 It lies far off the others' fit, as when an f shell's orbitals turn.
100/010/001  uduu      -1.035                                 It lies far off the others' fit, as when an f shell's orbitals turn.
101/011/002  udududdd  -2.551                                 It lies far off the others' fit, as when an f shell's orbitals turn.

The lowest order after its own relaxation in r²SCAN+U+D4, polymorph S25. A supercell has its own k-mesh, so this energy doesn't compare with the primitive cell's
state         atoms  volume (Å³ an atom)  space group  E (eV)         gap (eV)  moments (μB)
lowest order  44     22.246               P1           -224104.80772  0.374     Yb +0.97,+0.97,-0.96,+0.97,-0.97,-0.97,+0.96,-0.97



Our DFT code, the run with spin–orbit coupling, polymorph S25. Fully relativistic potentials give this energy a zero of its own.
r²SCAN+U gives a shell that isn't half full too little orbital moment, in an f shell by several times, so its orbital and total moments here are unreliable
Magnetization: |M| = 0.0000 μB,  M = (+0.0000, -0.0000, +0.0000) μB
E sigma→0 (E₀):  -223689.524937 eV
--- Hubbard shell moments (per corrected site; Tr N in electrons; μ in μ_B) ---
  shell 0 (Yb): Tr N=13.0051  μ_S=(+0.8723, +0.0000, +0.0000)  μ_L=(+0.5821, +0.0006, +0.0000)  μ=(+1.4543, +0.0007, +0.0001)
  shell 1 (Yb): Tr N=13.0066  μ_S=(+0.8727, +0.0000, +0.0000)  μ_L=(+0.5929, +0.0001, -0.0001)  μ=(+1.4656, +0.0001, -0.0001)
  shell 2 (Yb): Tr N=13.0108  μ_S=(-0.8694, +0.0000, +0.0000)  μ_L=(-0.6217, +0.0000, +0.0001)  μ=(-1.4911, +0.0000, +0.0001)
  shell 3 (Yb): Tr N=13.0082  μ_S=(+0.8718, -0.0001, -0.0002)  μ_L=(+0.6041, -0.0012, -0.0005)  μ=(+1.4759, -0.0013, -0.0007)
  shell 4 (Yb): Tr N=13.0051  μ_S=(-0.8723, -0.0000, -0.0000)  μ_L=(-0.5821, -0.0006, -0.0000)  μ=(-1.4543, -0.0007, -0.0001)
  (the other shells' lines are left out)

Our DFT code, high-frequency dielectric tensor by linear response in HSE06, polymorph S25, and the hybrid's share of exact exchange
  6.561   -0.001    0.025
 -0.000    7.778    0.003
  0.024    0.003    2.819
3 / trace = 3 / 17.158 = 0.175
Our DFT code warned that the k-mesh looks too coarse for this response.

### Limits

An order is the lowest only among the collinear ones that were tried, and on the one state of the open shells that they started from. Any temperature is for classical spins with fitted couplings. For an open f shell that isn't half filled, those leave out the shell's large anisotropy, and the temperature is no prediction.

## Permittivity and Born charges: polymorph S25 of Yb4Pb3Se3N12

### The electrons' response

A steady field polarises the electrons while the nuclei stay where they are. Density-functional perturbation theory gives that response, local fields included, here in HSE06 in our DFT code, starting from a mesh of 7×6×1 k-points. The cell is the one that was relaxed for the vibrations, in r²SCAN+rVV10 with a Hubbard U of 4.37 eV on Yb, and the axes are its Cartesian ones. The gap in this run is 0.71 eV. Our DFT code warns that this mesh is coarse for a field, which can put ε∞ off by several percent.

It printed the following, with the sites numbered from 0 in the order N1, N2, N3, N4, N5, N6, N7, N8, N9, N10, N11, N12, Se1, Se2, Se3, Yb1, Yb2, Yb3, Yb4, Pb1, Pb2, Pb3.

```
  ε∞ (high-frequency dielectric tensor):
        7.142518     0.005284     0.069234
        0.005319     8.081907    -0.002356
        0.069271    -0.002371     2.842466
  Born effective charges Z* (e; rows j = field, columns β = displacement):
    site 0:
        -0.00016   -0.00637   -0.00065
        -0.00508   -0.00208   -0.00894
         0.00006   -0.01802   -0.00320
    site 1:
        -0.01094   -0.02209    0.01725
         0.00201    0.00338    0.00142
        -0.00988   -0.06200   -0.01729
    site 2:
        -3.61811   -0.00030   -0.03510
         0.00052   -4.27394   -0.00055
        -0.02292    0.01419   -1.46257
    site 3:
        -4.57976    0.00191   -0.04548
        -0.00057   -4.04524   -0.03646
        -0.03697    0.00861   -1.22040
    site 4:
         0.00078   -0.00750    0.00040
        -0.00312    0.00329   -0.00390
         0.00022   -0.01503   -0.00151
    site 5:
        -0.00004    0.01103    0.01701
        -0.01320    0.01459   -0.00051
        -0.00612    0.06364   -0.02064
    site 6:
        -0.01814   -0.01347   -0.02881
         0.00969   -0.01667    0.01003
        -0.00014   -0.02130   -0.04192
    site 7:
         0.00012    0.00640    0.00026
         0.00448   -0.00114    0.00683
         0.00277    0.01375    0.00024
    site 8:
        -3.65215    0.00130   -0.04471
         0.00035   -4.22072   -0.01915
        -0.02563   -0.01410   -1.40161
    site 9:
        -3.44990   -0.00290   -0.04060
        -0.00359   -3.93739    0.23318
        -0.02502    0.00824   -1.23255
    site 10:
        -0.00446    0.02916   -0.02812
         0.00414   -0.00277   -0.01188
         0.00396    0.02485   -0.05461
    site 11:
         0.00024    0.00784   -0.00062
         0.00407    0.00275    0.00610
        -0.00240    0.01990   -0.00547
    site 12:
        -4.68746   -0.01809   -0.04628
        -0.01103   -5.68464   -0.22576
        -0.04048   -0.00009   -0.61570
    site 13:
        -4.01953   -0.00024   -0.04122
        -0.00035   -4.33808    0.01210
        -0.03495   -0.00396   -0.74901
    site 14:
        -4.54441    0.00671   -0.04254
         0.00588   -5.43637    0.02965
        -0.03558    0.00407   -0.64954
    site 15:
         4.96366   -0.00201    0.04816
         0.00114    3.46238    0.06062
         0.04376    0.00682    0.86831
    site 16:
         4.58809    0.00015    0.04507
        -0.00173    3.79850   -0.00561
         0.03798    0.01115    1.00279
    site 17:
         3.17489    0.00042    0.03119
         0.00183    4.42397   -0.06423
         0.02325   -0.01636    1.01443
    site 18:
         4.39577   -0.00059    0.04448
        -0.00047    4.10414    0.00638
         0.03521   -0.01256    1.11673
    site 19:
         3.81386    0.00637    0.05421
         0.00199    5.89057    0.03927
         0.03381    0.01825    1.08684
    site 20:
         3.91267    0.00043    0.04146
         0.00053    4.44919   -0.01199
         0.02886   -0.00936    1.27499
    site 21:
         3.73498    0.00184    0.05460
         0.00251    5.80627   -0.01658
         0.03020   -0.02068    1.11171
  Z* charge neutrality: 7.540e-5 e pre-enforcement
```

The principal values of the electronic permittivity ε∞ are 2.841, 7.144 and 8.082, with a mean of 6.022. Their square roots, 1.686, 2.673 and 2.843, are the refractive indices well below the gap and above the vibrations.

The log of the vibrations tells of the spins and the U.

With spin, this code has no perturbation theory for an electric field in r²SCAN, so that is in the hybrid HSE06, without a U, on the same structure and in the same spin order.

### Born charges

A Born charge Z*(αβ) is the dipole along α that appears for each Å that the atom moves along β, which is also the force along β in a field along α. The charges have to sum to zero over the cell. Our DFT code's raw ones missed that by 7.5e-05 e, which it took off itself. The printed tensors come to the following in e, for one atom of each site:

| Site | Atoms | Mean | Principal values of the symmetric part |
| --- | --- | --- | --- |
| N1 | 1 | -0.002 | -0.02 0.00 0.01 |
| N2 | 1 | -0.008 | -0.04 -0.01 0.03 |
| N3 | 1 | -3.118 | -4.27 -3.62 -1.46 |
| N4 | 1 | -3.282 | -4.58 -4.05 -1.22 |
| N5 | 1 | 0.001 | -0.01 0.00 0.01 |
| N6 | 1 | -0.002 | -0.04 0.00 0.03 |
| N7 | 1 | -0.026 | -0.05 -0.02 -0.01 |
| N8 | 1 | 0.000 | -0.01 0.00 0.01 |
| N9 | 1 | -3.091 | -4.22 -3.65 -1.40 |
| N10 | 1 | -2.873 | -3.94 -3.45 -1.23 |
| N11 | 1 | -0.021 | -0.06 -0.02 0.01 |
| N12 | 1 | -0.001 | -0.02 0.00 0.01 |
| Se1 | 1 | -3.663 | -5.69 -4.69 -0.61 |
| Se2 | 1 | -3.036 | -4.34 -4.02 -0.75 |
| Se3 | 1 | -3.543 | -5.44 -4.54 -0.65 |
| Yb1 | 1 | 3.098 | 0.87 3.46 4.96 |
| Yb2 | 1 | 3.130 | 1.00 3.80 4.59 |
| Yb3 | 1 | 2.871 | 1.01 3.18 4.42 |
| Yb4 | 1 | 3.206 | 1.12 4.10 4.40 |
| Pb1 | 1 | 3.597 | 1.09 3.81 5.89 |
| Pb2 | 1 | 3.212 | 1.27 3.91 4.45 |
| Pb3 | 1 | 3.551 | 1.11 3.74 5.81 |

The mean Born charges are -1.04 on N (nominally -3), -3.41 on Se (nominally +4), +3.08 on Yb (nominally +3) and +3.45 on Pb (nominally +4). A Born charge differs from the ion's own charge because electrons shift along the bonds as their lengths change. The nominal charges are only those assumed for the formula, and needn't be the ions' own.

### The lattice's part

In a slow field the ions move too, along the modes that were calculated for the vibrations at Γ. A mode with the mass-weighted eigenvector e has the dipole p(α) = Σ Z*(αβ) e(β)/√m, summed over the atoms, and adds 4π(e²/4πε₀) p(α) p(β)/(V ω²) to the permittivity, where e²/4πε₀ = 14.400 eV Å.

For the mode that adds most, at 57 cm⁻¹ (A), |p|² is 0.59945 e²/amu, ω² is 0.01183 eV/Å²/amu and V is 474.51 Å³. So it adds 4π × 14.400 × 0.59945/(474.51 × 0.01183) = 19.317 to the trace, or 6.439 to the mean. All the real modes that carry a dipole follow.

| cm⁻¹ | Symmetry | Dipole p (e/√amu) | Δε xx | yy | zz | yz | xz | xy | Mean |
| --- | --- | --- | --- | --- | --- | --- | --- | --- | --- |
| 21.2 | A | -0.0003 0.0022 0.0004 | 0.000 | 0.001 | 0.000 | 0.000 | 0.000 | 0.000 | 0.000 |
| 26.0 | A | -0.0063 -0.0174 0.0039 | 0.006 | 0.047 | 0.002 | -0.010 | -0.004 | 0.017 | 0.018 |
| 31.0 | A | -0.0050 0.0164 -0.0018 | 0.003 | 0.029 | 0.000 | -0.003 | 0.001 | -0.009 | 0.011 |
| 35.9 | A | 0.0430 -0.0070 0.0013 | 0.149 | 0.004 | 0.000 | -0.001 | 0.004 | -0.024 | 0.051 |
| 39.9 | A | 0.0028 0.0248 -0.0103 | 0.000 | 0.040 | 0.007 | -0.017 | -0.002 | 0.004 | 0.016 |
| 40.5 | A | 0.0043 0.0754 0.0217 | 0.001 | 0.360 | 0.030 | 0.104 | 0.006 | 0.020 | 0.131 |
| 43.2 | A | 0.0688 0.0568 -0.0001 | 0.263 | 0.179 | 0.000 | 0.000 | -0.001 | 0.217 | 0.147 |
| 44.0 | A | -0.0851 0.0179 -0.0052 | 0.388 | 0.017 | 0.001 | -0.005 | 0.024 | -0.082 | 0.136 |
| 46.4 | A | -0.0114 0.1398 -0.0031 | 0.006 | 0.943 | 0.000 | -0.021 | 0.002 | -0.077 | 0.317 |
| 48.4 | A | 0.0069 0.0388 0.0025 | 0.002 | 0.066 | 0.000 | 0.004 | 0.001 | 0.012 | 0.023 |
| 49.1 | A | 0.1774 0.0140 0.0025 | 1.353 | 0.008 | 0.000 | 0.001 | 0.019 | 0.107 | 0.454 |
| 50.1 | A | -0.0052 0.3523 -0.0011 | 0.001 | 5.120 | 0.000 | -0.016 | 0.000 | -0.075 | 1.707 |
| 54.8 | A | -0.0070 0.1018 -0.0013 | 0.002 | 0.358 | 0.000 | -0.005 | 0.000 | -0.025 | 0.120 |
| 56.7 | A | -0.0142 -0.7741 -0.0026 | 0.006 | 19.310 | 0.000 | 0.064 | 0.001 | 0.354 | 6.439 |
| 59.4 | A | -0.0207 0.3980 -0.0019 | 0.013 | 4.654 | 0.000 | -0.022 | 0.001 | -0.242 | 1.556 |
| 61.2 | A | -0.0167 -0.3654 -0.0032 | 0.008 | 3.698 | 0.000 | 0.032 | 0.001 | 0.169 | 1.235 |
| 63.8 | A | -0.0009 -0.4943 0.0069 | 0.000 | 6.234 | 0.001 | -0.087 | 0.000 | 0.011 | 2.078 |
| 65.2 | A | 0.0111 -0.0381 0.0064 | 0.003 | 0.035 | 0.001 | -0.006 | 0.002 | -0.010 | 0.013 |
| 70.1 | A | -0.0044 -0.0636 -0.0039 | 0.000 | 0.085 | 0.000 | 0.005 | 0.000 | 0.006 | 0.029 |
| 72.0 | A | -0.0057 0.0059 0.0078 | 0.001 | 0.001 | 0.001 | 0.001 | -0.001 | -0.001 | 0.001 |
| 73.8 | A | 0.0002 0.0315 -0.0026 | 0.000 | 0.019 | 0.000 | -0.002 | 0.000 | 0.000 | 0.006 |
| 76.2 | A | 0.0124 0.2809 0.0308 | 0.003 | 1.410 | 0.017 | 0.154 | 0.007 | 0.062 | 0.477 |
| 76.7 | A | 0.0145 -0.2715 0.0298 | 0.004 | 1.300 | 0.016 | -0.143 | 0.008 | -0.070 | 0.440 |
| 82.5 | A | 0.0765 -0.0211 0.0015 | 0.089 | 0.007 | 0.000 | 0.000 | 0.002 | -0.025 | 0.032 |
| 85.2 | A | -0.0025 -0.0395 -0.0015 | 0.000 | 0.022 | 0.000 | 0.001 | 0.000 | 0.001 | 0.007 |
| 93.1 | A | 0.3519 0.0241 0.0012 | 1.482 | 0.007 | 0.000 | 0.000 | 0.005 | 0.101 | 0.496 |
| 93.7 | A | 0.4767 -0.0559 0.0084 | 2.682 | 0.037 | 0.001 | -0.006 | 0.047 | -0.315 | 0.907 |
| 95.9 | A | -0.7121 -0.0187 -0.0031 | 5.720 | 0.004 | 0.000 | 0.001 | 0.025 | 0.151 | 1.908 |
| 98.7 | A | -0.5770 0.0058 -0.0082 | 3.542 | 0.000 | 0.001 | -0.001 | 0.050 | -0.036 | 1.181 |
| 99.4 | A | -0.0564 -0.0508 -0.0368 | 0.033 | 0.027 | 0.014 | 0.020 | 0.022 | 0.030 | 0.025 |
| 100.3 | A | 0.0154 0.0992 -0.1049 | 0.002 | 0.102 | 0.114 | -0.107 | -0.017 | 0.016 | 0.073 |
| 102.0 | A | -0.0043 0.6076 0.0086 | 0.000 | 3.681 | 0.001 | 0.052 | 0.000 | -0.026 | 1.227 |
| 105.1 | A | -0.0078 0.0013 -0.0030 | 0.001 | 0.000 | 0.000 | 0.000 | 0.000 | 0.000 | 0.000 |
| 107.2 | A | -0.0136 0.0286 0.0708 | 0.002 | 0.007 | 0.045 | 0.018 | -0.009 | -0.004 | 0.018 |
| 123.8 | A | 0.0004 0.0236 -0.0299 | 0.000 | 0.004 | 0.006 | -0.005 | 0.000 | 0.000 | 0.003 |
| 144.4 | A | 0.0154 0.0000 0.0010 | 0.001 | 0.000 | 0.000 | 0.000 | 0.000 | 0.000 | 0.000 |
| 147.6 | A | 0.1381 -0.0006 -0.0067 | 0.091 | 0.000 | 0.000 | 0.000 | -0.004 | 0.000 | 0.030 |
| 148.0 | A | -0.0218 -0.0047 -0.0662 | 0.002 | 0.000 | 0.021 | 0.001 | 0.007 | 0.000 | 0.008 |
| 150.2 | A | -0.0015 -0.0149 -0.0258 | 0.000 | 0.001 | 0.003 | 0.002 | 0.000 | 0.000 | 0.001 |
| 162.9 | A | 0.0004 -0.1613 0.0032 | 0.000 | 0.102 | 0.000 | -0.002 | 0.000 | 0.000 | 0.034 |
| 168.5 | A | 0.0001 0.0355 -0.0005 | 0.000 | 0.005 | 0.000 | 0.000 | 0.000 | 0.000 | 0.002 |
| 183.4 | A | 0.0005 -0.0077 -0.0727 | 0.000 | 0.000 | 0.016 | 0.002 | 0.000 | 0.000 | 0.005 |
| 302.1 | A | 0.0007 1.5829 -0.0107 | 0.000 | 2.846 | 0.000 | -0.019 | 0.000 | 0.001 | 0.949 |
| 322.3 | A | 0.0002 1.4402 -0.0009 | 0.000 | 2.070 | 0.000 | -0.001 | 0.000 | 0.000 | 0.690 |
| 376.1 | A | -0.2876 0.0004 -0.0030 | 0.061 | 0.000 | 0.000 | 0.000 | 0.001 | 0.000 | 0.020 |
| 382.4 | A | -2.0415 0.0005 -0.0224 | 2.955 | 0.000 | 0.000 | 0.000 | 0.032 | -0.001 | 0.985 |
| 405.6 | A | -0.0050 0.0442 0.1324 | 0.000 | 0.001 | 0.011 | 0.004 | 0.000 | 0.000 | 0.004 |
| 413.2 | A | 0.0000 0.2594 0.0040 | 0.000 | 0.041 | 0.000 | 0.001 | 0.000 | 0.000 | 0.014 |
| 419.2 | A | 0.0951 0.0006 0.0010 | 0.005 | 0.000 | 0.000 | 0.000 | 0.000 | 0.000 | 0.002 |
| 428.2 | A | 0.0004 0.3714 0.0086 | 0.000 | 0.078 | 0.000 | 0.002 | 0.000 | 0.000 | 0.026 |
| 440.6 | A | 0.0037 0.0230 -0.1259 | 0.000 | 0.000 | 0.008 | -0.002 | 0.000 | 0.000 | 0.003 |
| 454.5 | A | -0.3057 0.0005 -0.0017 | 0.047 | 0.000 | 0.000 | 0.000 | 0.000 | 0.000 | 0.016 |
| 494.9 | A | 0.0025 -0.0221 0.5728 | 0.000 | 0.000 | 0.139 | -0.005 | 0.001 | 0.000 | 0.046 |
| 526.1 | A | 0.0007 0.0143 0.4187 | 0.000 | 0.000 | 0.066 | 0.002 | 0.000 | 0.000 | 0.022 |
| 2405.6 | A | 0.0043 -0.0023 0.0098 | 0.000 | 0.000 | 0.000 | 0.000 | 0.000 | 0.000 | 0.000 |
| 2405.7 | A | -0.0013 0.0072 0.0120 | 0.000 | 0.000 | 0.000 | 0.000 | 0.000 | 0.000 | 0.000 |
| 2411.0 | A | 0.0002 -0.0019 -0.0017 | 0.000 | 0.000 | 0.000 | 0.000 | 0.000 | 0.000 | 0.000 |
| 2412.0 | A | -0.0001 0.0010 0.0005 | 0.000 | 0.000 | 0.000 | 0.000 | 0.000 | 0.000 | 0.000 |

The modes at 10i cm⁻¹ (A), 10 cm⁻¹ (A), 11 cm⁻¹ (A), 14 cm⁻¹ (A) and 28 cm⁻¹ (A) can't be told from zero, as the noise in the force constants is worth up to 33 cm⁻¹ there.

Since a mode that carries a dipole isn't safely real, the harmonic static permittivity isn't defined. ε∞ and the real modes alone give a mean of 30.16.

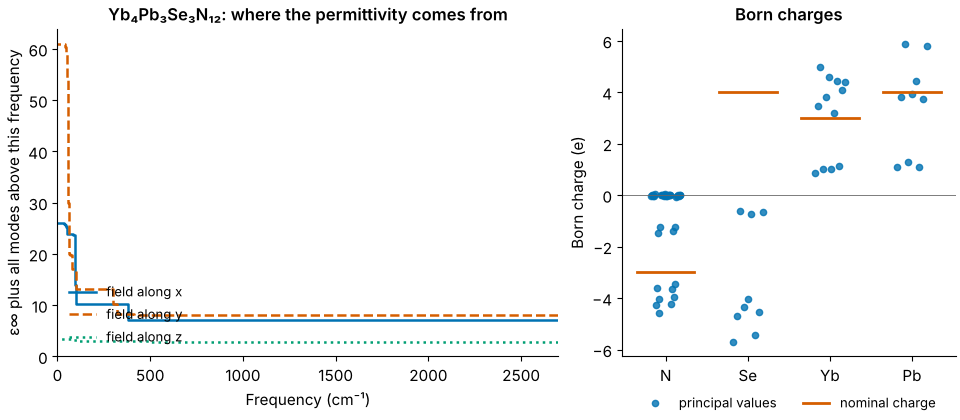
Left: the diagonal entries of the permittivity of polymorph S25 of Yb4Pb3Se3N12, as ε∞ plus what each real polar mode adds, summed from the highest mode down. Modes that aren't safely real are left out, so they don't reach a static value. Right: the three principal values of the Born charge of each site, by element.

### Longitudinal modes

A long longitudinal wave of polarisation carries its own field, which stiffens it. For a wave along the unit vector q, the dynamical matrix gains 4π(e²/4πε₀) (q·p)(q·p)′/(V q·ε∞·q) between any two polar modes. The table has the polar modes' frequencies in cm⁻¹, in order, without that field and for waves along each axis. A row needn't be one mode throughout, since the field mixes them.

| No field | q along x | q along y | q along z |
| --- | --- | --- | --- |
| 9.8i | 9.7i | 9.8i | 9.8i |
| 10.1 | 10.1 | 10.1 | 10.1 |
| 11.1 | 11.6 | 11.1 | 11.1 |
| 13.8 | 13.9 | 13.8 | 13.8 |
| 21.2 | 21.2 | 21.2 | 21.2 |
| 26.0 | 26.0 | 26.0 | 26.0 |
| 27.7 | 27.7 | 27.7 | 27.7 |
| 31.0 | 31.0 | 31.0 | 31.0 |
| 35.9 | 35.9 | 35.9 | 35.9 |
| 39.9 | 39.9 | 39.9 | 39.9 |
| 40.5 | 40.5 | 40.5 | 40.6 |
| 43.2 | 43.3 | 43.2 | 43.2 |
| 44.0 | 44.3 | 44.0 | 44.0 |
| 46.4 | 46.4 | 46.5 | 46.4 |
| 48.4 | 48.4 | 48.4 | 48.4 |
| 49.1 | 50.1 | 49.1 | 49.1 |
| 50.1 | 50.3 | 50.9 | 50.1 |
| 54.8 | 54.8 | 54.8 | 54.8 |
| 56.7 | 56.7 | 58.7 | 56.7 |
| 59.4 | 59.4 | 60.6 | 59.4 |
| 61.2 | 61.2 | 62.7 | 61.2 |
| 63.8 | 63.8 | 65.2 | 63.8 |
| 65.2 | 65.2 | 70.0 | 65.2 |
| 70.1 | 70.1 | 72.0 | 70.1 |
| 72.0 | 72.0 | 73.7 | 72.0 |
| 73.8 | 73.8 | 74.2 | 73.8 |
| 76.2 | 76.2 | 76.4 | 76.3 |
| 76.7 | 76.7 | 82.4 | 76.9 |
| 82.5 | 82.5 | 85.1 | 82.5 |
| 85.2 | 85.2 | 91.3 | 85.2 |
| 93.1 | 93.2 | 93.1 | 93.1 |
| 93.7 | 94.4 | 93.9 | 93.7 |
| 95.9 | 97.8 | 95.9 | 95.9 |
| 98.7 | 99.3 | 98.7 | 98.7 |
| 99.4 | 100.3 | 99.4 | 99.4 |
| 100.3 | 102.0 | 100.3 | 101.9 |
| 102.0 | 105.1 | 105.1 | 102.1 |
| 105.1 | 107.2 | 107.2 | 105.1 |
| 107.2 | 123.8 | 123.8 | 108.2 |
| 123.8 | 141.4 | 137.5 | 123.9 |
| 144.4 | 144.4 | 144.4 | 144.4 |
| 147.6 | 148.0 | 147.6 | 147.6 |
| 148.0 | 150.2 | 148.0 | 148.5 |
| 150.2 | 152.0 | 150.2 | 150.3 |
| 162.9 | 162.9 | 164.2 | 162.9 |
| 168.5 | 168.5 | 168.6 | 168.5 |
| 183.4 | 183.4 | 183.4 | 183.9 |
| 302.1 | 302.1 | 312.5 | 302.1 |
| 322.3 | 322.3 | 376.1 | 322.3 |
| 376.1 | 376.3 | 382.4 | 376.1 |
| 382.4 | 405.6 | 397.0 | 382.5 |
| 405.6 | 413.2 | 405.7 | 406.2 |
| 413.2 | 419.1 | 417.0 | 413.2 |
| 419.2 | 428.2 | 419.2 | 419.2 |
| 428.2 | 440.6 | 438.0 | 428.2 |
| 440.6 | 448.1 | 440.7 | 441.1 |
| 454.5 | 470.7 | 454.5 | 454.5 |
| 494.9 | 494.9 | 494.9 | 504.3 |
| 526.1 | 526.1 | 526.1 | 534.8 |
| 2405.6 | 2405.6 | 2405.6 | 2405.6 |
| 2405.7 | 2405.7 | 2405.7 | 2405.7 |
| 2411.0 | 2411.0 | 2411.0 | 2411.0 |
| 2412.0 | 2412.0 | 2412.0 | 2412.0 |

Over all directions the highest polar vibration reaches 2412 cm⁻¹, against 2412 without the field.

### Error bars

The response was calculated again on the same structure on a mesh of 5×4×1, to see how much rests on the k-points. That run printed:

```
  ε∞ (high-frequency dielectric tensor):
        6.930646     0.004636     0.066012
        0.004680     7.710395    -0.002282
        0.066045    -0.002295     2.840118
  Born effective charges Z* (e; rows j = field, columns β = displacement):
    site 0:
        -0.00017   -0.00637   -0.00067
        -0.00508   -0.00210   -0.00898
         0.00001   -0.01812   -0.00328
    site 1:
        -0.01079   -0.02192    0.01721
         0.00272    0.00392    0.00160
        -0.01048   -0.06320   -0.01787
    site 2:
        -3.63723   -0.00029   -0.03568
         0.00050   -4.27281   -0.00156
        -0.02295    0.01431   -1.46707
    site 3:
        -4.60675    0.00236   -0.04615
        -0.00046   -4.04800   -0.03787
        -0.03718    0.00807   -1.22734
    site 4:
         0.00080   -0.00750    0.00042
        -0.00312    0.00331   -0.00386
         0.00028   -0.01491   -0.00142
    site 5:
        -0.00002    0.01097    0.01697
        -0.01360    0.01513   -0.00071
        -0.00642    0.06424   -0.02067
    site 6:
        -0.01819   -0.01334   -0.02879
         0.01009   -0.01710    0.01039
         0.00017   -0.02198   -0.04221
    site 7:
         0.00014    0.00640    0.00027
         0.00448   -0.00110    0.00678
         0.00284    0.01360    0.00032
    site 8:
        -3.66109    0.00124   -0.04488
         0.00036   -4.21451   -0.01826
        -0.02564   -0.01392   -1.40354
    site 9:
        -3.45811   -0.00299   -0.04133
        -0.00354   -3.94127    0.22582
        -0.02502    0.00753   -1.23392
    site 10:
        -0.00453    0.02894   -0.02820
         0.00345   -0.00310   -0.01242
         0.00456    0.02612   -0.05448
    site 11:
         0.00023    0.00784   -0.00064
         0.00407    0.00272    0.00614
        -0.00247    0.02002   -0.00557
    site 12:
        -4.69986   -0.01800   -0.04680
        -0.01115   -5.65874   -0.21565
        -0.04073    0.00020   -0.61751
    site 13:
        -4.02457   -0.00026   -0.04142
        -0.00034   -4.32277    0.01125
        -0.03501   -0.00415   -0.75750
    site 14:
        -4.55053    0.00660   -0.04286
         0.00594   -5.42048    0.02872
        -0.03581    0.00410   -0.65226
    site 15:
         4.99321   -0.00201    0.04902
         0.00104    3.46187    0.06497
         0.04389    0.00760    0.86944
    site 16:
         4.60340    0.00016    0.04592
        -0.00174    3.79394   -0.00458
         0.03797    0.01114    1.00275
    site 17:
         3.19341    0.00021    0.03198
         0.00171    4.42664   -0.06014
         0.02340   -0.01576    1.01979
    site 18:
         4.40520   -0.00059    0.04460
        -0.00044    4.10076    0.00574
         0.03515   -0.01283    1.11847
    site 19:
         3.81542    0.00621    0.05475
         0.00214    5.86767    0.03029
         0.03407    0.01775    1.08984
    site 20:
         3.92185    0.00041    0.04180
         0.00052    4.43692   -0.01093
         0.02890   -0.00921    1.28931
    site 21:
         3.73819    0.00192    0.05448
         0.00245    5.78913   -0.01673
         0.03046   -0.02060    1.11473
  Z* charge neutrality: 1.166e-4 e pre-enforcement
```

Its mean ε∞ is 5.8271, and its Born charges differ from the first run's by at most 0.030 e. Our DFT code warns that this run's mesh is coarse for a field.

The mean of ε∞ is 6.02 ± 0.20. Worked out again, it changes by 0.195 with the field's response from the other k-mesh.

By our DFT code's own warning the response is unsettled on its k-mesh, so the true error from the mesh may be several times these bars.

The error bars are numerical, and rounded up. They leave out the functional's own error, which is usually the larger, and all effects of temperature.


```
Our DFT code, HSE06 with spin, ε∞ and the Born charges: 22 atoms (P1 at rest), 5×4×1 k-points, 500 eV, 12.8 min on one NVIDIA H100 GPU
Our DFT code, HSE06 with spin, ε∞ and the Born charges on the finer mesh: 22 atoms (P1 at rest), 7×6×1 k-points, 500 eV, 21.6 min on one NVIDIA H100 GPU
```

### Limits

The static value is harmonic, at 0 K and fixed cell shape, and leaves out any conduction by ions or electrons.

## Piezoelectricity, polarisation and second harmonics: polymorph S25 of Yb4Pb3Se3N12

### Strained cells

The point group 1 has no inversion centre, so a strain can polarise the crystal. The relaxed cell was strained in each of the six ways, in both senses, with the atoms held at their fractional places. Each cell gave its polarisation as a Berry phase, its stress and its forces, in r²SCAN+rVV10 with a Hubbard U of 4.37 eV on Yb in our DFT code, on a mesh of 10×9×2 k-points. Shears are engineering strains, and a positive stress is a tension. The phases are along the cell's three vectors, in cycles, and only their changes mean anything. For each cell our DFT code printed the axis, the mesh, and the electronic, ionic and total phases, and returned the stress in GPa, as xx, yy, zz, yz, xz and xy, and the forces in eV/Å:

```
strain xx +1%
b1 10×9×2 0.44079920 78.56026830 79.00106751
b2 10×9×2 -0.13893091 113.99358236 113.85465145
b3 10×9×2 -0.19935754 138.19734891 137.99799137
stress 1.1820 0.8156 0.3781 0.0081 0.1049 0.0094
N1 -0.16476 -0.28909 -0.11332
N2 -0.21498 -0.31466 -0.17941
N3 0.00186 0.00099 -0.05517
N4 -0.00258 0.00162 0.08421
N5 0.16468 0.28897 0.11324
N6 0.15959 -0.26975 0.14391
N7 -0.15958 0.26901 -0.14621
N8 0.17719 -0.30337 0.12015
N9 -0.00167 0.00080 0.06126
N10 0.00231 -0.00005 -0.08033
N11 0.21444 0.31399 0.18203
N12 -0.17742 0.30328 -0.12013
Se1 0.00070 0.00698 -0.02374
Se2 0.00110 -0.00013 -0.03065
Se3 -0.00043 0.00071 0.03128
Yb1 0.00305 0.00235 -0.09664
Yb2 -0.00310 0.00102 0.08185
Yb3 -0.00332 -0.00301 0.12148
Yb4 0.00242 -0.00036 -0.08304
Pb1 0.00171 -0.00700 -0.02022
Pb2 0.00048 -0.00077 -0.00811
Pb3 -0.00171 -0.00149 0.01757

strain xx -1%
b1 10×9×2 0.44024947 78.56026830 79.00051777
b2 10×9×2 -0.14406645 113.99358236 113.84951592
b3 10×9×2 -0.19859199 138.19734891 137.99875692
stress -1.2568 -0.8453 -0.4107 -0.0056 -0.1003 -0.0118
N1 0.16502 0.29562 0.11601
N2 0.21537 0.32046 0.18223
N3 -0.00191 -0.00040 0.06357
N4 0.00328 0.00098 -0.09420
N5 -0.16508 -0.29581 -0.11593
N6 -0.16073 0.27604 -0.14713
N7 0.15990 -0.27561 0.14909
N8 -0.17252 0.30079 -0.11852
N9 0.00229 0.00019 -0.07113
N10 -0.00142 0.00453 0.09104
N11 -0.21491 -0.32012 -0.18429
N12 0.17228 -0.30065 0.11821
Se1 0.00038 -0.00816 0.02853
Se2 -0.00096 0.00019 0.03360
Se3 0.00021 -0.00008 -0.03525
Yb1 -0.00361 0.00045 0.10551
Yb2 0.00310 0.00076 -0.08814
Yb3 0.00365 -0.00360 -0.13398
Yb4 -0.00374 0.00026 0.09230
Pb1 -0.00143 0.00600 0.01804
Pb2 -0.00043 -0.00058 0.00761
Pb3 0.00127 -0.00122 -0.01716

strain yy +1%
b1 10×9×2 0.44046321 78.56026830 79.00073151
b2 10×9×2 -0.14052185 113.99358236 113.85306052
b3 10×9×2 -0.19878954 138.19734891 137.99855937
stress 0.8005 2.1786 0.5126 -0.0066 0.2633 -0.0057
N1 -0.50042 -0.89139 -0.34550
N2 -0.45045 -0.66637 -0.37683
N3 0.00022 0.00728 0.00153
N4 0.00014 -0.00765 -0.00251
N5 0.50039 0.89134 0.34556
N6 0.44496 -0.75977 0.40403
N7 -0.44578 0.75965 -0.40580
N8 0.50631 -0.87904 0.34334
N9 0.00005 0.00696 -0.01182
N10 0.00067 0.01139 0.01189
N11 0.45076 0.66613 0.37837
N12 -0.50660 0.87929 -0.34369
Se1 -0.00016 0.02280 0.00039
Se2 -0.00010 -0.00055 0.02107
Se3 0.00071 0.00289 -0.00004
Yb1 0.00034 -0.00573 -0.03633
Yb2 -0.00062 -0.00426 0.03408
Yb3 -0.00076 0.00737 0.06455
Yb4 -0.00003 -0.00754 -0.04086
Pb1 0.00137 -0.02727 -0.07667
Pb2 0.00050 -0.00089 -0.04410
Pb3 -0.00153 -0.00462 0.07935

strain yy -1%
b1 10×9×2 0.44058871 78.56026830 79.00085701
b2 10×9×2 -0.14242586 113.99358236 113.85115650
b3 10×9×2 -0.19915821 138.19734891 137.99819071
stress -0.8616 -2.3489 -0.5405 0.0107 -0.2786 0.0046
N1 0.53467 0.93339 0.36921
N2 0.47460 0.68674 0.39571
N3 0.00020 -0.00762 -0.00117
N4 0.00005 0.01136 0.00371
N5 -0.53479 -0.93366 -0.36929
N6 -0.47297 0.79018 -0.42863
N7 0.47301 -0.79039 0.43012
N8 -0.53526 0.90991 -0.36191
N9 0.00010 -0.00657 0.01041
N10 0.00070 -0.00793 -0.01295
N11 -0.47505 -0.68685 -0.39675
N12 0.53508 -0.91013 0.36200
Se1 0.00145 -0.02435 0.00164
Se2 0.00037 0.00058 -0.02124
Se3 -0.00115 -0.00233 -0.00084
Yb1 -0.00053 0.00967 0.03977
Yb2 0.00029 0.00673 -0.03482
Yb3 0.00062 -0.01514 -0.07059
Yb4 -0.00094 0.00828 0.04433
Pb1 -0.00118 0.02661 0.07593
Pb2 -0.00047 -0.00044 0.04578
Pb3 0.00117 0.00201 -0.08041

strain zz +1%
b1 10×9×2 0.44028485 78.56026830 79.00055316
b2 10×9×2 -0.14215637 113.99358236 113.85142600
b3 10×9×2 -0.19871909 138.19734891 137.99862983
stress 0.3798 0.5198 0.8594 0.0061 0.0669 0.0024
N1 -0.07805 -0.13713 -0.05455
N2 -0.15261 -0.22269 -0.13184
N3 -0.00073 -0.00234 -0.03326
N4 0.00124 0.00448 0.06613
N5 0.07794 0.13687 0.05439
N6 0.13272 -0.22432 0.12475
N7 -0.13262 0.22497 -0.11729
N8 0.08222 -0.14100 0.05686
N9 0.00101 -0.00206 0.00255
N10 -0.00022 0.00112 0.00762
N11 0.15189 0.22350 0.12467
N12 -0.08238 0.14090 -0.05679
Se1 0.00110 -0.00066 -0.07080
Se2 -0.00092 0.00020 0.03079
Se3 -0.00056 -0.00051 0.07041
Yb1 -0.00187 0.00237 -0.00400
Yb2 0.00172 0.00323 -0.01030
Yb3 0.00204 -0.00175 -0.01206
Yb4 -0.00236 0.00202 0.00348
Pb1 0.00069 -0.00570 -0.11461
Pb2 0.00059 -0.00046 -0.07541
Pb3 -0.00086 -0.00099 0.13928

strain zz -1%
b1 10×9×2 0.44078176 78.56026830 79.00105006
b2 10×9×2 -0.14081472 113.99358236 113.85276765
b3 10×9×2 -0.19924453 138.19734891 137.99810438
stress -0.4087 -0.5331 -0.9299 -0.0034 -0.0616 -0.0045
N1 0.07962 0.13975 0.05470
N2 0.15505 0.22475 0.13043
N3 0.00138 0.00306 0.02648
N4 -0.00113 -0.00208 -0.06717
N5 -0.07965 -0.13980 -0.05453
N6 -0.13628 0.22894 -0.12517
N7 0.13530 -0.23000 0.11604
N8 -0.07879 0.13410 -0.05251
N9 -0.00110 0.00328 0.00683
N10 0.00178 0.00333 -0.01705
N11 -0.15434 -0.22602 -0.12146
N12 0.07847 -0.13395 0.05214
Se1 0.00014 0.00053 0.07936
Se2 0.00141 -0.00017 -0.03604
Se3 0.00017 0.00143 -0.07810
Yb1 0.00178 0.00040 -0.00026
Yb2 -0.00216 -0.00156 0.01507
Yb3 -0.00251 -0.00491 0.02173
Yb4 0.00150 -0.00225 -0.00484
Pb1 -0.00051 0.00409 0.12400
Pb2 -0.00066 -0.00092 0.08358
Pb3 0.00050 -0.00195 -0.15325

strain yz +2%
b1 10×9×2 0.44123077 78.56026830 79.00149908
b2 10×9×2 -0.13631276 113.99358236 113.85726960
b3 10×9×2 -0.19909575 138.19734891 137.99825316
stress -0.0010 -0.0321 0.0128 1.0665 0.0080 0.5483
N1 -0.39929 -0.70329 -0.27716
N2 -0.52041 -0.75922 -0.44003
N3 0.00017 -0.01139 -0.00284
N4 -0.00007 0.06724 0.00124
N5 0.39965 0.70323 0.27707
N6 -0.51475 0.85810 -0.45601
N7 0.51612 -0.86173 0.45766
N8 -0.42098 0.71613 -0.27164
N9 -0.00024 -0.00023 -0.00096
N10 0.00061 -0.01308 -0.00662
N11 0.52199 0.76191 0.44221
N12 0.42095 -0.71637 0.27126
Se1 -0.00043 -0.03999 -0.00211
Se2 0.00018 -0.01386 0.00106
Se3 -0.00128 0.05787 -0.00456
Yb1 0.00011 -0.12312 0.00457
Yb2 -0.00014 0.12304 0.00906
Yb3 -0.00016 0.17240 0.00854
Yb4 -0.00022 -0.14251 -0.00488
Pb1 -0.00068 -0.10954 -0.00752
Pb2 -0.00003 -0.05811 0.00212
Pb3 -0.00112 0.09256 -0.00045

strain yz -2%
b1 10×9×2 0.43980459 78.56026830 79.00007289
b2 10×9×2 -0.14667983 113.99358236 113.84690253
b3 10×9×2 -0.19883720 138.19734891 137.99851171
stress -0.0284 0.0022 -0.0065 -1.0633 -0.0056 -0.5500
N1 0.41793 0.73056 0.27554
N2 0.55230 0.79504 0.44955
N3 0.00038 0.01208 -0.00022
N4 0.00011 -0.06454 0.00135
N5 -0.41843 -0.73083 -0.27545
N6 0.48273 -0.81469 0.44479
N7 -0.48473 0.81813 -0.44677
N8 0.40724 -0.69894 0.27772
N9 0.00030 0.00140 0.00203
N10 0.00084 0.01770 0.00439
N11 -0.55415 -0.79805 -0.45105
N12 -0.40768 0.69922 -0.27763
Se1 0.00167 0.03941 0.00474
Se2 0.00018 0.01399 -0.00228
Se3 0.00086 -0.05739 0.00415
Yb1 0.00005 0.12553 -0.01351
Yb2 -0.00053 -0.12140 0.00548
Yb3 -0.00025 -0.17916 -0.00722
Yb4 -0.00045 0.14222 -0.00374
Pb1 0.00096 0.10817 0.01071
Pb2 -0.00001 0.05673 0.00258
Pb3 0.00067 -0.09517 -0.00516

strain xz +2%
b1 10×9×2 0.42556273 78.56026830 78.98583104
b2 10×9×2 -0.14100460 113.99358236 113.85257777
b3 10×9×2 -0.19896714 138.19734891 137.99838177
stress 0.1717 0.5259 0.1030 0.0078 0.7317 0.0181
N1 -0.22603 -0.39848 -0.15568
N2 -0.35509 -0.52036 -0.30102
N3 -0.11630 0.00039 0.00232
N4 0.17779 0.00100 -0.00289
N5 0.22569 0.39872 0.15566
N6 0.28491 -0.48392 0.26298
N7 -0.28969 0.48503 -0.26211
N8 0.23770 -0.40847 0.16119
N9 0.10600 0.00036 -0.00289
N10 -0.08511 0.00233 0.00248
N11 0.35956 0.52131 0.30016
N12 -0.23751 0.40873 -0.16128
Se1 -0.07357 -0.00082 0.00946
Se2 -0.06769 0.00006 0.00772
Se3 0.08393 -0.00051 -0.00979
Yb1 -0.18998 0.00105 -0.00458
Yb2 0.18086 0.00067 0.00504
Yb3 0.20007 -0.00343 -0.00272
Yb4 -0.18604 -0.00007 -0.00411
Pb1 -0.02515 -0.00101 0.00051
Pb2 -0.02987 -0.00072 0.00106
Pb3 0.02551 -0.00183 -0.00150

strain xz -2%
b1 10×9×2 0.45546329 78.56026830 79.01573159
b2 10×9×2 -0.14191389 113.99358236 113.85166847
b3 10×9×2 -0.19894254 138.19734891 137.99840638
stress -0.2388 -0.5572 -0.1543 -0.0058 -0.7249 -0.0209
N1 0.22941 0.40953 0.15565
N2 0.36371 0.54041 0.30457
N3 0.11702 0.00013 0.00586
N4 -0.17792 0.00123 -0.00742
N5 -0.22921 -0.41008 -0.15556
N6 -0.29163 0.50289 -0.26692
N7 0.29548 -0.50403 0.26577
N8 -0.23634 0.41035 -0.15665
N9 -0.10616 0.00074 -0.00763
N10 0.08684 0.00263 0.00800
N11 -0.36816 -0.54146 -0.30324
N12 0.23568 -0.41054 0.15635
Se1 0.07448 0.00065 0.00896
Se2 0.06764 0.00002 0.01257
Se3 -0.08396 0.00108 -0.00877
Yb1 0.19041 0.00126 0.00216
Yb2 -0.18165 0.00112 -0.00142
Yb3 -0.20059 -0.00344 -0.01369
Yb4 0.18554 -0.00006 0.00357
Pb1 0.02534 -0.00059 -0.00227
Pb2 0.02998 -0.00068 -0.00152
Pb3 -0.02591 -0.00112 0.00164

strain xy +2%
b1 10×9×2 0.44547603 78.56026830 79.00574434
b2 10×9×2 -0.14160959 113.99358236 113.85197277
b3 10×9×2 -0.19896190 138.19734891 137.99838701
stress 0.0057 -0.0728 -0.0093 0.5508 0.0161 1.8427
N1 -0.57501 -1.00513 -0.39319
N2 -0.61970 -0.89721 -0.51444
N3 -0.00649 0.00041 0.00103
N4 0.00524 0.00116 -0.00205
N5 0.57481 1.00511 0.39354
N6 -0.55352 0.94329 -0.51359
N7 0.55230 -0.94485 0.51395
N8 -0.61550 1.07218 -0.42687
N9 -0.00913 -0.00014 -0.00191
N10 -0.00629 0.00255 0.00232
N11 0.61875 0.89825 0.51431
N12 0.61498 -1.07229 0.42685
Se1 0.02652 -0.00365 0.00019
Se2 0.00032 0.00021 -0.00061
Se3 0.00584 0.00148 -0.00005
Yb1 -0.01038 0.00286 0.00379
Yb2 0.00553 -0.00040 -0.00412
Yb3 0.01247 -0.00525 -0.00533
Yb4 0.00614 0.00151 0.00611
Pb1 -0.02420 0.00411 0.00038
Pb2 -0.00009 -0.00007 0.00105
Pb3 -0.00258 -0.00413 -0.00134

strain xy -2%
b1 10×9×2 0.43558361 78.56026830 78.99585191
b2 10×9×2 -0.14143999 113.99358236 113.85214238
b3 10×9×2 -0.19897479 138.19734891 137.99837412
stress -0.0367 -0.0522 -0.0230 -0.5478 -0.0230 -1.8459
N1 0.59743 1.06975 0.42313
N2 0.64726 0.95079 0.55164
N3 0.00680 -0.00010 0.00130
N4 -0.00488 0.00257 -0.00183
N5 -0.59738 -1.07004 -0.42347
N6 0.53353 -0.89034 0.47963
N7 -0.53298 0.89157 -0.47966
N8 0.59609 -1.01570 0.40053
N9 0.00937 0.00037 -0.00156
N10 0.00753 0.00163 0.00246
N11 -0.64654 -0.95221 -0.55162
N12 -0.59603 1.01588 -0.40080
Se1 -0.02521 -0.00127 0.00016
Se2 -0.00009 0.00004 -0.00072
Se3 -0.00628 -0.00110 0.00068
Yb1 0.00994 0.00005 0.00398
Yb2 -0.00560 0.00253 -0.00410
Yb3 -0.01236 -0.00162 -0.00533
Yb4 -0.00737 -0.00126 0.00591
Pb1 0.02432 -0.00198 0.00009
Pb2 0.00015 -0.00131 0.00106
Pb3 0.00229 0.00177 -0.00149
```

A change of one cycle is a polarisation of one electron's charge times that vector over the volume. For the strain xz the phases change by -0.02990, 0.00091, -0.00002 over 4%. Multiplying by the unstrained vectors, dividing by 474.51 Å³ and by the strain, and taking 1 e/Å² as 16.022 C/m² gives -0.098, 0.004, -0.002 C/m² along x, y and z. Here and below a 3×6 matrix has the polarisation along x, y and z as rows and the strains xx, yy, zz, yz, xz and xy as columns. With the atoms held, and averaged over the symmetry, the piezoelectric tensor e in C/m² is:

```
 0.002   0.000  -0.002   0.004  -0.098   0.032
 0.038   0.017  -0.009   0.041   0.004  -0.001
-0.034   0.016   0.023  -0.006  -0.002   0.001
```

The modes at 10i cm⁻¹ (A), 10 cm⁻¹ (A), 11 cm⁻¹ (A), 14 cm⁻¹ (A) and 28 cm⁻¹ (A) can't be told from zero, as the noise in the force constants is worth up to 33 cm⁻¹ there.

The atoms' shifts under a strain go as the inverse of the force constants, so with such a mode they aren't defined, and the relaxed tensor isn't given.

The log of the vibrations tells of the spins and the U.

### Polarisation

The point group 1 is polar. A polarisation has a meaning only against a non-polar reference, and the nearest centrosymmetric arrangement that was found in this cell needs an atom to move by 0.92 Å, so none is given.

### Second harmonics

The second-harmonic coefficients weren't calculated, since third-order perturbation theory was used only without spin.

The error bars are numerical, and rounded up. They leave out the functional's own error, which is usually the larger, and all effects of temperature.


```
Our DFT code, r²SCAN+rVV10+U with spin, the stress and forces of a strained cell: 22 atoms (P1 at rest), 10×9×2 k-points, 500 eV, 125 s (median of 12 runs) on one NVIDIA H100 GPU
```

### Limits

All values are at 0 K, for a single domain.

## Infrared spectrum and reflectivity: polymorph S25 of Yb4Pb3Se3N12

### The lines

A vibration absorbs infrared light if it moves charge. Its dipole p is the sum over the atoms of the Born charge times the mass-weighted eigenvector over the root of the mass. The modes are from r²SCAN+rVV10 with a Hubbard U of 4.37 eV on Yb and the Born charges from HSE06, both in our DFT code. A line's strength, averaged over directions, is 974.88 |p|² in km/mol of cells, with p in e/√amu. For the strongest, at 382 cm⁻¹ (A), that is 974.88 × 4.16814 = 4063.4 km/mol, and the cell holds one formula unit.

The log of the vibrations tells of the spins and the U.

| cm⁻¹ | µm | Symmetry | Strength (km/mol per formula unit) | Share of all (%) | Share along x, y, z (%) | Kinetic energy and motion |
| --- | --- | --- | --- | --- | --- | --- |
| 21.2 | 471.4 | A | 0.0049 | 0.0 | 1 96 3 | Yb 42%, Pb 39% |
| 26.0 | 385.3 | A | 0.348 | 0.0 | 11 85 4 | N 97%; shifts N₂ groups |
| 31.0 | 322.4 | A | 0.290 | 0.0 | 8 91 1 | N 96%; shifts N₂ groups |
| 35.9 | 278.9 | A | 1.85 | 0.0 | 97 3 0 | Pb 92% |
| 39.9 | 250.8 | A | 0.710 | 0.0 | 1 84 15 | Pb 36%, Yb 30%, N 21% |
| 40.5 | 247.2 | A | 6.03 | 0.0 | 0 92 8 | N 91%; turns N₂ groups |
| 43.2 | 231.5 | A | 7.75 | 0.1 | 59 41 0 | N 58%, Pb 24%, Yb 17% |
| 44.0 | 227.3 | A | 7.40 | 0.1 | 95 4 0 | N 43%, Pb 34%, Yb 22% |
| 46.4 | 215.7 | A | 19.2 | 0.2 | 1 99 0 | N 95%; turns N₂ groups |
| 48.4 | 206.5 | A | 1.52 | 0.0 | 3 97 0 | N 93%; shifts N₂ groups |
| 49.1 | 203.6 | A | 30.9 | 0.2 | 99 1 0 | Pb 52%, Yb 45% |
| 50.1 | 199.5 | A | 121 | 1.0 | 0 100 0 | Pb 77%, Se 15% |
| 54.8 | 182.5 | A | 10.2 | 0.1 | 0 100 0 | N 94%; turns N₂ groups |
| 56.7 | 176.3 | A | 584 | 4.7 | 0 100 0 | Se 63%, Pb 22%, N 15% |
| 59.4 | 168.3 | A | 155 | 1.2 | 0 100 0 | N 56%, Se 31% |
| 61.2 | 163.4 | A | 130 | 1.0 | 0 100 0 | N 59%, Se 29% |
| 63.8 | 156.9 | A | 238 | 1.9 | 0 100 0 | N 72%, Se 17%; shifts N₂ groups |
| 65.2 | 153.5 | A | 1.57 | 0.0 | 8 90 3 | N 99%; turns N₂ groups |
| 70.1 | 142.7 | A | 3.97 | 0.0 | 0 99 0 | Yb 48%, Pb 35% |
| 72.0 | 139.0 | A | 0.126 | 0.0 | 25 27 48 | N 100%; shifts N₂ groups |
| 73.8 | 135.6 | A | 0.974 | 0.0 | 0 99 1 | N 100%; shifts N₂ groups |
| 76.2 | 131.3 | A | 78.0 | 0.6 | 0 99 1 | Pb 44%, Yb 26%, N 16% |
| 76.7 | 130.5 | A | 72.9 | 0.6 | 0 99 1 | Pb 43%, Yb 30%, Se 17% |
| 82.5 | 121.3 | A | 6.14 | 0.0 | 93 7 0 | N 73%, Pb 23%; shifts N₂ groups |
| 85.2 | 117.4 | A | 1.53 | 0.0 | 0 99 0 | N 99%; turns N₂ groups |
| 93.1 | 107.4 | A | 121 | 1.0 | 100 0 0 | Se 49%, N 43% |
| 93.7 | 106.7 | A | 225 | 1.8 | 99 1 0 | N 53%, Se 40% |
| 95.9 | 104.3 | A | 495 | 3.9 | 100 0 0 | Se 83% |
| 98.7 | 101.3 | A | 325 | 2.6 | 100 0 0 | Se 90% |
| 99.4 | 100.7 | A | 6.93 | 0.1 | 45 36 19 | Yb 48%, Se 40% |
| 100.3 | 99.7 | A | 20.6 | 0.2 | 1 47 52 | Pb 57%, Yb 22%, Se 20% |
| 102.0 | 98.1 | A | 360 | 2.9 | 0 100 0 | Se 67%, Pb 31% |
| 105.1 | 95.2 | A | 0.0691 | 0.0 | 85 3 12 | N 100%; turns N₂ groups |
| 107.2 | 93.3 | A | 5.87 | 0.0 | 3 14 83 | Pb 39%, Yb 35%, Se 24% |
| 123.8 | 80.8 | A | 1.41 | 0.0 | 0 38 62 | Yb 70% |
| 144.4 | 69.3 | A | 0.233 | 0.0 | 100 0 0 | Yb 99% |
| 147.6 | 67.8 | A | 18.6 | 0.1 | 100 0 0 | Yb 98% |
| 148.0 | 67.6 | A | 4.75 | 0.0 | 10 0 90 | Yb 52%, Se 46% |
| 150.2 | 66.6 | A | 0.867 | 0.0 | 0 25 75 | Yb 52%, Se 47% |
| 162.9 | 61.4 | A | 25.4 | 0.2 | 0 100 0 | Yb 98% |
| 168.5 | 59.3 | A | 1.23 | 0.0 | 0 100 0 | Yb 99% |
| 183.4 | 54.5 | A | 5.21 | 0.0 | 0 1 99 | Se 74%, Yb 24% |
| 302.1 | 33.1 | A | 2443 | 19.5 | 0 100 0 | N 94%; stretches Yb–N |
| 322.3 | 31.0 | A | 2022 | 16.1 | 0 100 0 | N 96%; stretches Yb–N |
| 376.1 | 26.6 | A | 80.7 | 0.6 | 100 0 0 | N 95%; stretches Yb–N |
| 382.4 | 26.1 | A | 4063 | 32.4 | 100 0 0 | N 94%; stretches Yb–N |
| 405.6 | 24.7 | A | 19.0 | 0.2 | 0 10 90 | N 98%; stretches Yb–N |
| 413.2 | 24.2 | A | 65.6 | 0.5 | 0 100 0 | N 99%; stretches Yb–N |
| 419.2 | 23.9 | A | 8.81 | 0.1 | 100 0 0 | N 100%; stretches Yb–N |
| 428.2 | 23.4 | A | 135 | 1.1 | 0 100 0 | N 100%; stretches Yb–N |
| 440.6 | 22.7 | A | 16.0 | 0.1 | 0 3 97 | N 98%; stretches Pb–N |
| 454.5 | 22.0 | A | 91.1 | 0.7 | 100 0 0 | N 98%; stretches Yb–N |
| 494.9 | 20.2 | A | 320 | 2.6 | 0 0 100 | N 95%; stretches Pb–N and Yb–N |
| 526.1 | 19.0 | A | 171 | 1.4 | 0 0 100 | N 95%; stretches Pb–N and Yb–N |
| 2405.6 | 4.2 | A | 0.116 | 0.0 | 15 4 80 | N 100%; stretches N–N |
| 2405.7 | 4.2 | A | 0.193 | 0.0 | 1 26 73 | N 100%; stretches N–N |
| 2411.0 | 4.1 | A | 0.0063 | 0.0 | 1 56 43 | N 100%; stretches N–N |
| 2412.0 | 4.1 | A | 0.0013 | 0.0 | 1 81 18 | N 100%; stretches N–N |

The modes at 10i cm⁻¹ (A), 10 cm⁻¹ (A), 11 cm⁻¹ (A), 14 cm⁻¹ (A) and 28 cm⁻¹ (A) can't be told from zero, as the noise in the force constants is worth up to 33 cm⁻¹ there.

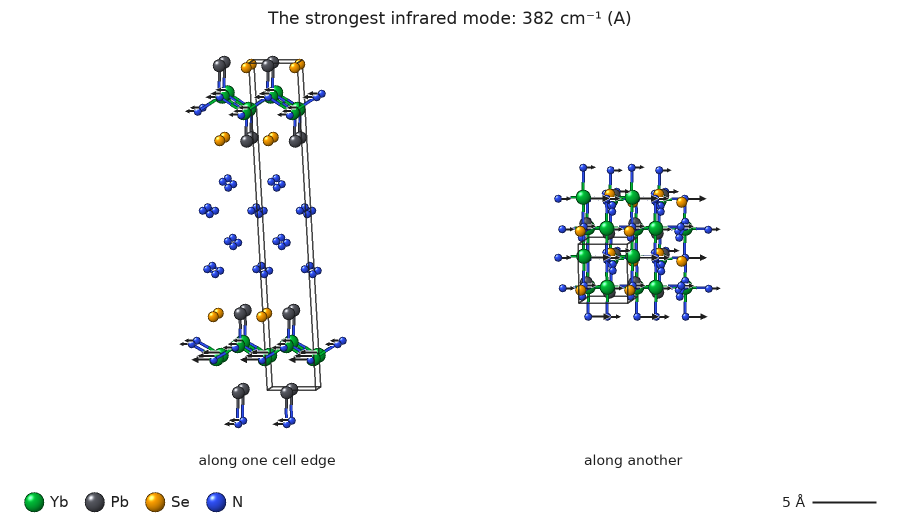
The strongest infrared mode of polymorph S25 of Yb4Pb3Se3N12, at 382 cm⁻¹ (A). Its kinetic energy and motion: N 94%; stretches Yb–N. The arrows give the atoms' displacements, much enlarged and seen along two edges of the cell. Those under 15% of the largest are left out.

### The spectrum

A line's oscillator tensor is S(αβ) = 4π(e²/4πε₀) p(α) p(β)/V, with e²/4πε₀ = 14.400 eV Å and V = 474.51 Å³, times 521.47² to put it in cm⁻². With ε∞, from the permittivity's run, in the last row:

| cm⁻¹ | S xx | yy | zz | yz | xz | xy |
| --- | --- | --- | --- | --- | --- | --- |
| 21.2 | 0 | 1 | 0 | 0 | 0 | 0 |
| 26.0 | 4 | 31 | 2 | -7 | -3 | 11 |
| 31.0 | 3 | 28 | 0 | -3 | 1 | -8 |
| 35.9 | 191 | 5 | 0 | -1 | 6 | -31 |
| 39.9 | 1 | 64 | 11 | -27 | -3 | 7 |
| 40.5 | 2 | 590 | 49 | 170 | 10 | 34 |
| 43.2 | 490 | 334 | 0 | -1 | -1 | 405 |
| 44.0 | 751 | 33 | 3 | -10 | 46 | -158 |
| 46.4 | 13 | 2028 | 1 | -45 | 4 | -165 |
| 48.4 | 5 | 156 | 1 | 10 | 2 | 28 |
| 49.1 | 3264 | 20 | 1 | 4 | 45 | 258 |
| 50.1 | 3 | 12868 | 0 | -40 | 1 | -190 |
| 54.8 | 5 | 1075 | 0 | -14 | 1 | -74 |
| 56.7 | 21 | 62141 | 1 | 206 | 4 | 1140 |
| 59.4 | 44 | 16426 | 0 | -77 | 4 | -854 |
| 61.2 | 29 | 13843 | 1 | 121 | 6 | 632 |
| 63.8 | 0 | 25340 | 5 | -354 | -1 | 44 |
| 65.2 | 13 | 150 | 4 | -25 | 7 | -44 |
| 70.1 | 2 | 419 | 2 | 26 | 2 | 29 |
| 72.0 | 3 | 4 | 6 | 5 | -5 | -3 |
| 73.8 | 0 | 103 | 1 | -9 | 0 | 1 |
| 76.2 | 16 | 8183 | 98 | 896 | 39 | 360 |
| 76.7 | 22 | 7641 | 92 | -839 | 45 | -409 |
| 82.5 | 606 | 46 | 0 | -3 | 12 | -167 |
| 85.2 | 1 | 162 | 0 | 6 | 0 | 10 |
| 93.1 | 12841 | 60 | 0 | 3 | 44 | 878 |
| 93.7 | 23563 | 324 | 7 | -49 | 414 | -2763 |
| 95.9 | 52587 | 36 | 1 | 6 | 227 | 1384 |
| 98.7 | 34525 | 4 | 7 | -5 | 489 | -349 |
| 99.4 | 330 | 268 | 140 | 194 | 215 | 297 |
| 100.3 | 24 | 1021 | 1142 | -1080 | -167 | 158 |
| 102.0 | 2 | 38289 | 8 | 544 | -4 | -273 |
| 105.1 | 6 | 0 | 1 | 0 | 2 | -1 |
| 107.2 | 19 | 85 | 520 | 210 | -100 | -40 |
| 123.8 | 0 | 58 | 92 | -73 | -1 | 1 |
| 144.4 | 25 | 0 | 0 | 0 | 2 | 0 |
| 147.6 | 1978 | 0 | 5 | 0 | -95 | -8 |
| 148.0 | 49 | 2 | 454 | 32 | 149 | 11 |
| 150.2 | 0 | 23 | 69 | 40 | 4 | 2 |
| 162.9 | 0 | 2698 | 1 | -53 | 0 | -7 |
| 168.5 | 0 | 131 | 0 | -2 | 0 | 0 |
| 183.4 | 0 | 6 | 548 | 58 | -4 | 0 |
| 302.1 | 0 | 259826 | 12 | -1754 | -1 | 109 |
| 322.3 | 0 | 215078 | 0 | -138 | 0 | 25 |
| 376.1 | 8579 | 0 | 1 | 0 | 89 | -11 |
| 382.4 | 432186 | 0 | 52 | -1 | 4737 | -107 |
| 405.6 | 3 | 203 | 1819 | 607 | -68 | -23 |
| 413.2 | 0 | 6976 | 2 | 107 | 0 | 0 |
| 419.2 | 937 | 0 | 0 | 0 | 10 | 6 |
| 428.2 | 0 | 14301 | 8 | 330 | 0 | 15 |
| 440.6 | 1 | 55 | 1643 | -300 | -48 | 9 |
| 454.5 | 9694 | 0 | 0 | 0 | 55 | -14 |
| 494.9 | 1 | 51 | 34024 | -1315 | 149 | -6 |
| 526.1 | 0 | 21 | 18179 | 623 | 30 | 1 |
| 2405.6 | 2 | 1 | 10 | -2 | 4 | -1 |
| 2405.7 | 0 | 5 | 15 | 9 | -2 | -1 |
| 2411.0 | 0 | 0 | 0 | 0 | 0 | 0 |
| 2412.0 | 0 | 0 | 0 | 0 | 0 | 0 |
| ε∞ | 7.143 | 8.082 | 2.842 | -0.002 | 0.069 | 0.005 |

Each line is a damped oscillator, which adds S/(ω₀² − ω² − iγω) to ε∞. A harmonic calculation gives no γ, so for drawing and tabulating the curves it is set to 3 cm⁻¹ plus 2% of ω₀, which is a setting and not a result. The peaks' heights rest on that, and their areas don't. With the complex index N = √ε, the reflectivity at normal incidence is |(N − 1)/(N + 1)|² and the absorption coefficient is 4πω Im N, with ω in cm⁻¹. Where a line is strong enough for its longitudinal frequency to lie well above it compared with the damping, the real part of the permittivity along its polarisation is negative over much of the range between the two, so light of that polarisation is strongly reflected there (a reststrahlen band), with a peak reflectivity that depends on the assumed damping. The permittivity has off-diagonal entries, which mix the polarisations, so these curves from its diagonal are approximate.

| cm⁻¹ | ε xx (real, imaginary) | ε yy (real, imaginary) | ε zz (real, imaginary) | Reflectivity along x, y, z (%) | Mean absorption (cm⁻¹) |
| --- | --- | --- | --- | --- | --- |
| 40 | 33.44, 3.12 | 104.83, 14.32 | 3.45, 0.39 | 49.8 67.8 9.2 | 179 |
| 80 | 53.95, 7.25 | -41.53, 19.45 | 3.33, 0.21 | 58.0 88.2 8.6 | 2399 |
| 120 | -13.39, 2.82 | -9.66, 2.27 | 2.75, 0.14 | 90.1 87.5 6.2 | 3442 |
| 160 | 2.56, 0.55 | 6.76, 1.94 | 2.88, 0.06 | 5.9 20.9 6.7 | 373 |
| 200 | 7.08, 0.22 | 10.92, 0.44 | 2.93, 0.03 | 20.6 28.7 6.9 | 97.5 |
| 240 | 9.47, 0.21 | 16.82, 0.80 | 3.05, 0.01 | 26.0 37.0 7.4 | 135 |
| 280 | 11.82, 0.33 | 33.38, 4.73 | 3.12, 0.01 | 30.2 50.0 7.7 | 538 |
| 320 | 15.85, 0.81 | 12.88, 62.72 | 3.19, 0.01 | 35.9 68.0 8.0 | 6919 |
| 360 | 31.48, 5.90 | -8.01, 1.72 | 3.31, 0.02 | 49.1 87.7 8.5 | 5091 |
| 400 | -22.62, 9.05 | 0.40, 0.84 | 3.62, 0.24 | 86.3 8.4 9.7 | 9090 |
| 440 | -2.19, 1.19 | 0.70, 0.85 | 3.67, 0.41 | 63.5 5.1 10.0 | 3842 |
| 480 | 0.93, 0.42 | 3.24, 0.17 | 5.12, 0.91 | 1.1 8.2 15.4 | 926 |
| 520 | 2.94, 0.18 | 4.37, 0.10 | 2.83, 1.75 | 7.0 12.5 10.4 | 1252 |
| 560 | 3.98, 0.10 | 5.10, 0.07 | 1.84, 0.15 | 11.1 14.9 2.4 | 225 |
| 600 | 4.64, 0.07 | 5.61, 0.05 | 2.30, 0.04 | 13.4 16.5 4.2 | 98.9 |
| 640 | 5.09, 0.05 | 5.99, 0.04 | 2.48, 0.02 | 14.9 17.6 5.0 | 64.5 |
| 680 | 5.42, 0.04 | 6.28, 0.03 | 2.57, 0.01 | 15.9 18.5 5.4 | 47.4 |
| 720 | 5.67, 0.03 | 6.51, 0.02 | 2.63, 0.01 | 16.7 19.1 5.6 | 37.0 |
| 760 | 5.86, 0.02 | 6.70, 0.02 | 2.67, 0.01 | 17.3 19.6 5.8 | 30.1 |
| 800 | 6.02, 0.02 | 6.85, 0.01 | 2.69, 0.00 | 17.7 20.0 5.9 | 25.1 |
| 840 | 6.14, 0.01 | 6.98, 0.01 | 2.71, 0.00 | 18.1 20.3 6.0 | 21.3 |
| 880 | 6.25, 0.01 | 7.09, 0.01 | 2.73, 0.00 | 18.4 20.6 6.1 | 18.5 |
| 920 | 6.34, 0.01 | 7.18, 0.01 | 2.74, 0.00 | 18.6 20.8 6.1 | 16.2 |
| 960 | 6.42, 0.01 | 7.26, 0.01 | 2.76, 0.00 | 18.8 21.0 6.2 | 14.3 |
| 1000 | 6.48, 0.01 | 7.33, 0.01 | 2.76, 0.00 | 19.0 21.2 6.2 | 12.8 |
| 1040 | 6.54, 0.01 | 7.39, 0.01 | 2.77, 0.00 | 19.2 21.4 6.2 | 11.5 |
| 1080 | 6.59, 0.01 | 7.45, 0.01 | 2.78, 0.00 | 19.3 21.5 6.3 | 10.4 |
| 1120 | 6.63, 0.00 | 7.50, 0.00 | 2.78, 0.00 | 19.4 21.6 6.3 | 9.47 |
| 1160 | 6.67, 0.00 | 7.54, 0.00 | 2.79, 0.00 | 19.5 21.7 6.3 | 8.66 |
| 1200 | 6.70, 0.00 | 7.58, 0.00 | 2.79, 0.00 | 19.6 21.8 6.3 | 7.96 |
| 1240 | 6.73, 0.00 | 7.61, 0.00 | 2.80, 0.00 | 19.7 21.9 6.3 | 7.35 |
| 1280 | 6.76, 0.00 | 7.64, 0.00 | 2.80, 0.00 | 19.8 22.0 6.3 | 6.80 |
| 1320 | 6.78, 0.00 | 7.67, 0.00 | 2.80, 0.00 | 19.8 22.0 6.4 | 6.32 |
| 1360 | 6.81, 0.00 | 7.69, 0.00 | 2.81, 0.00 | 19.9 22.1 6.4 | 5.89 |
| 1400 | 6.83, 0.00 | 7.72, 0.00 | 2.81, 0.00 | 19.9 22.1 6.4 | 5.51 |
| 1440 | 6.84, 0.00 | 7.74, 0.00 | 2.81, 0.00 | 20.0 22.2 6.4 | 5.16 |
| 1480 | 6.86, 0.00 | 7.76, 0.00 | 2.81, 0.00 | 20.0 22.2 6.4 | 4.84 |
| 1520 | 6.88, 0.00 | 7.77, 0.00 | 2.81, 0.00 | 20.1 22.3 6.4 | 4.56 |
| 1560 | 6.89, 0.00 | 7.79, 0.00 | 2.82, 0.00 | 20.1 22.3 6.4 | 4.30 |
| 1600 | 6.90, 0.00 | 7.80, 0.00 | 2.82, 0.00 | 20.1 22.4 6.4 | 4.06 |
| 1640 | 6.92, 0.00 | 7.82, 0.00 | 2.82, 0.00 | 20.2 22.4 6.4 | 3.84 |
| 1680 | 6.93, 0.00 | 7.83, 0.00 | 2.82, 0.00 | 20.2 22.4 6.4 | 3.64 |
| 1720 | 6.94, 0.00 | 7.84, 0.00 | 2.82, 0.00 | 20.2 22.4 6.4 | 3.46 |
| 1760 | 6.95, 0.00 | 7.85, 0.00 | 2.82, 0.00 | 20.2 22.5 6.4 | 3.29 |
| 1800 | 6.96, 0.00 | 7.86, 0.00 | 2.82, 0.00 | 20.3 22.5 6.4 | 3.13 |
| 1840 | 6.96, 0.00 | 7.87, 0.00 | 2.82, 0.00 | 20.3 22.5 6.4 | 2.98 |
| 1880 | 6.97, 0.00 | 7.88, 0.00 | 2.82, 0.00 | 20.3 22.5 6.4 | 2.84 |
| 1920 | 6.98, 0.00 | 7.89, 0.00 | 2.83, 0.00 | 20.3 22.6 6.5 | 2.72 |
| 1960 | 6.99, 0.00 | 7.90, 0.00 | 2.83, 0.00 | 20.3 22.6 6.5 | 2.60 |
| 2000 | 6.99, 0.00 | 7.91, 0.00 | 2.83, 0.00 | 20.4 22.6 6.5 | 2.49 |
| 2040 | 7.00, 0.00 | 7.91, 0.00 | 2.83, 0.00 | 20.4 22.6 6.5 | 2.39 |
| 2080 | 7.00, 0.00 | 7.92, 0.00 | 2.83, 0.00 | 20.4 22.6 6.5 | 2.29 |
| 2120 | 7.01, 0.00 | 7.93, 0.00 | 2.83, 0.00 | 20.4 22.6 6.5 | 2.20 |
| 2160 | 7.01, 0.00 | 7.93, 0.00 | 2.83, 0.00 | 20.4 22.7 6.5 | 2.12 |
| 2200 | 7.02, 0.00 | 7.94, 0.00 | 2.83, 0.00 | 20.4 22.7 6.5 | 2.04 |
| 2240 | 7.02, 0.00 | 7.94, 0.00 | 2.83, 0.00 | 20.4 22.7 6.5 | 1.97 |
| 2280 | 7.03, 0.00 | 7.95, 0.00 | 2.83, 0.00 | 20.4 22.7 6.5 | 1.91 |
| 2320 | 7.03, 0.00 | 7.95, 0.00 | 2.83, 0.00 | 20.5 22.7 6.5 | 1.87 |
| 2360 | 7.04, 0.00 | 7.96, 0.00 | 2.83, 0.00 | 20.5 22.7 6.5 | 1.92 |
| 2400 | 7.04, 0.00 | 7.96, 0.00 | 2.83, 0.00 | 20.5 22.7 6.5 | 2.39 |
| 2440 | 7.04, 0.00 | 7.96, 0.00 | 2.83, 0.00 | 20.5 22.7 6.5 | 1.90 |
| 2480 | 7.05, 0.00 | 7.97, 0.00 | 2.83, 0.00 | 20.5 22.7 6.5 | 1.66 |
| 2520 | 7.05, 0.00 | 7.97, 0.00 | 2.83, 0.00 | 20.5 22.7 6.5 | 1.56 |
| 2560 | 7.05, 0.00 | 7.98, 0.00 | 2.83, 0.00 | 20.5 22.8 6.5 | 1.50 |
| 2600 | 7.05, 0.00 | 7.98, 0.00 | 2.83, 0.00 | 20.5 22.8 6.5 | 1.44 |
| 2640 | 7.06, 0.00 | 7.98, 0.00 | 2.83, 0.00 | 20.5 22.8 6.5 | 1.39 |
| 2680 | 7.06, 0.00 | 7.98, 0.00 | 2.83, 0.00 | 20.5 22.8 6.5 | 1.35 |
| 2720 | 7.06, 0.00 | 7.99, 0.00 | 2.83, 0.00 | 20.5 22.8 6.5 | 1.31 |
| 2760 | 7.06, 0.00 | 7.99, 0.00 | 2.83, 0.00 | 20.5 22.8 6.5 | 1.27 |
| 2800 | 7.07, 0.00 | 7.99, 0.00 | 2.83, 0.00 | 20.5 22.8 6.5 | 1.23 |

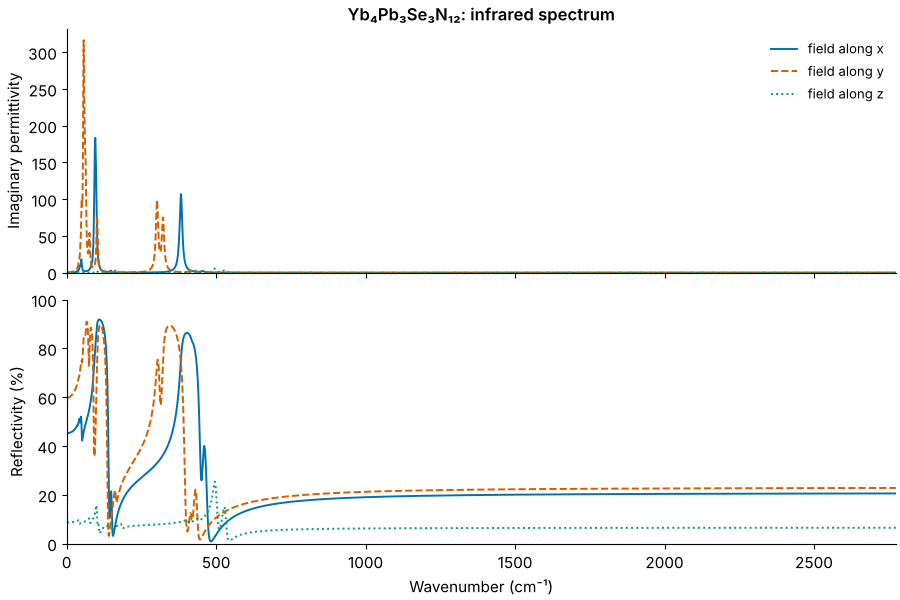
The imaginary permittivity (top) and the reflectivity at normal incidence (bottom) of polymorph S25 of Yb4Pb3Se3N12, for light polarised along each Cartesian axis. Each line has an assumed width of 3 cm⁻¹ plus 2% of its frequency.

Without damping, the widest bands of negative permittivity are 383–448 cm⁻¹ along x; 323–397 cm⁻¹ along y; 495–504 cm⁻¹ along z.

### Error bars

The whole strength is 12532 ± 35 km/mol per formula unit. Worked out again, it changes by 4.4 with every frequency raised by 4.17%, as the tests moved the first frozen mode, with its noise added in quadrature; by 34.2 with the field's response from the other k-mesh. In quadrature those give 34.5.

The error bars are numerical, and rounded up. They leave out the functional's own error, which is usually the larger, and all effects of temperature.

### Limits

Widths are assumed. Overtones, combinations, free carriers and the shifts that a powder's grains cause are left out.

## Phonon polaritons: polymorph S25 of Yb4Pb3Se3N12

The modes are from r²SCAN+rVV10 with a Hubbard U of 4.37 eV on Yb, and the response to a field from HSE06, in our DFT code. The log of the vibrations tells of the spins and the U. The modes at 10i cm⁻¹ (A), 10 cm⁻¹ (A), 11 cm⁻¹ (A), 14 cm⁻¹ (A) and 28 cm⁻¹ (A) can't be told from zero, as the noise in the force constants is worth up to 33 cm⁻¹ there. Such modes are left out below.

Light and a polar vibration of the same frequency mix into a phonon polariton. Its wave vector is k = 2πν√ε(ν), where ε(ν) is ε∞ plus each mode's S/(ν₀² − ν²). The strengths S follow from the Born charges and the modes, and are printed in the log of the infrared spectrum.

With ε∞ of 7.143, 8.082 and 2.842 along x, y and z, and without damping, these give the following. A dash marks a negative permittivity, at which no wave travels. Only the diagonal is used, which is approximate in a crystal of this low symmetry.

| cm⁻¹ | ε xx | ε yy | ε zz | k/2π along x, y, z's fields (cm⁻¹) |
| --- | --- | --- | --- | --- |
| 40.4 | 35.51 | 227.79 | 13.21 | 241 610 147 |
| 80.4 | 56.96 | -46.26 | 3.28 | 607 – 146 |
| 120.4 | -13.25 | -9.51 | 2.80 | – – 201 |
| 160.4 | 2.59 | 8.81 | 2.88 | 258 476 272 |
| 200.4 | 7.10 | 10.98 | 2.93 | 534 664 343 |
| 240.4 | 9.50 | 16.94 | 3.05 | 741 990 420 |
| 280.4 | 11.86 | 34.66 | 3.12 | 966 1651 495 |
| 320.4 | 15.97 | 155.38 | 3.20 | 1281 3994 573 |
| 360.4 | 33.33 | -8.05 | 3.31 | 2081 – 656 |
| 400.4 | -24.67 | 0.59 | 3.86 | – 307 786 |
| 440.4 | -2.07 | 0.76 | 12.31 | – 385 1545 |
| 480.4 | 0.92 | 3.24 | 5.56 | 461 865 1133 |
| 520.4 | 2.94 | 4.38 | 4.53 | 893 1089 1108 |
| 560.4 | 3.99 | 5.10 | 1.83 | 1119 1266 757 |
| 600.4 | 4.64 | 5.61 | 2.30 | 1294 1422 911 |
| 640.4 | 5.09 | 5.99 | 2.48 | 1445 1567 1008 |
| 680.4 | 5.42 | 6.28 | 2.57 | 1584 1705 1091 |
| 720.4 | 5.67 | 6.51 | 2.63 | 1715 1839 1167 |
| 760.4 | 5.86 | 6.70 | 2.67 | 1841 1968 1241 |
| 800.4 | 6.02 | 6.85 | 2.69 | 1964 2096 1314 |
| 840.4 | 6.15 | 6.98 | 2.71 | 2083 2221 1385 |
| 880.4 | 6.25 | 7.09 | 2.73 | 2201 2345 1455 |
| 920.4 | 6.34 | 7.19 | 2.74 | 2318 2467 1525 |
| 960.4 | 6.42 | 7.27 | 2.76 | 2433 2589 1594 |
| 1000.4 | 6.48 | 7.33 | 2.76 | 2547 2709 1663 |
| 1040.4 | 6.54 | 7.40 | 2.77 | 2660 2829 1732 |
| 1080.4 | 6.59 | 7.45 | 2.78 | 2773 2949 1801 |
| 1120.4 | 6.63 | 7.50 | 2.78 | 2885 3068 1870 |
| 1160.4 | 6.67 | 7.54 | 2.79 | 2996 3186 1938 |
| 1200.4 | 6.70 | 7.58 | 2.79 | 3108 3304 2006 |
| 1240.4 | 6.73 | 7.61 | 2.80 | 3218 3422 2074 |
| 1280.4 | 6.76 | 7.64 | 2.80 | 3329 3539 2143 |
| 1320.4 | 6.78 | 7.67 | 2.80 | 3439 3656 2211 |
| 1360.4 | 6.81 | 7.69 | 2.81 | 3549 3773 2279 |
| 1400.4 | 6.83 | 7.72 | 2.81 | 3659 3890 2347 |
| 1440.4 | 6.84 | 7.74 | 2.81 | 3768 4006 2415 |
| 1480.4 | 6.86 | 7.76 | 2.81 | 3878 4123 2483 |
| 1520.4 | 6.88 | 7.77 | 2.81 | 3987 4239 2550 |
| 1560.4 | 6.89 | 7.79 | 2.82 | 4096 4355 2618 |
| 1600.4 | 6.90 | 7.80 | 2.82 | 4205 4471 2686 |
| 1640.4 | 6.92 | 7.82 | 2.82 | 4314 4587 2754 |
| 1680.4 | 6.93 | 7.83 | 2.82 | 4423 4702 2822 |
| 1720.4 | 6.94 | 7.84 | 2.82 | 4531 4818 2889 |
| 1760.4 | 6.95 | 7.85 | 2.82 | 4640 4933 2957 |
| 1800.4 | 6.96 | 7.86 | 2.82 | 4748 5049 3025 |
| 1840.4 | 6.96 | 7.87 | 2.82 | 4857 5164 3093 |
| 1880.4 | 6.97 | 7.88 | 2.82 | 4965 5279 3160 |
| 1920.4 | 6.98 | 7.89 | 2.83 | 5073 5394 3228 |
| 1960.4 | 6.99 | 7.90 | 2.83 | 5182 5510 3296 |
| 2000.4 | 6.99 | 7.91 | 2.83 | 5290 5625 3363 |
| 2040.4 | 7.00 | 7.91 | 2.83 | 5398 5740 3431 |
| 2080.4 | 7.00 | 7.92 | 2.83 | 5506 5855 3499 |
| 2120.4 | 7.01 | 7.93 | 2.83 | 5614 5969 3566 |
| 2160.4 | 7.01 | 7.93 | 2.83 | 5722 6084 3634 |
| 2200.4 | 7.02 | 7.94 | 2.83 | 5830 6199 3701 |
| 2240.4 | 7.02 | 7.94 | 2.83 | 5938 6314 3769 |
| 2280.4 | 7.03 | 7.95 | 2.83 | 6045 6429 3837 |
| 2320.4 | 7.03 | 7.95 | 2.83 | 6153 6543 3904 |
| 2360.4 | 7.04 | 7.96 | 2.83 | 6261 6658 3972 |
| 2400.4 | 7.04 | 7.96 | 2.83 | 6369 6773 4040 |
| 2440.4 | 7.04 | 7.96 | 2.83 | 6476 6887 4107 |
| 2480.4 | 7.05 | 7.97 | 2.83 | 6584 7002 4174 |
| 2520.4 | 7.05 | 7.97 | 2.83 | 6692 7116 4242 |
| 2560.4 | 7.05 | 7.98 | 2.83 | 6799 7231 4310 |
| 2600.4 | 7.05 | 7.98 | 2.83 | 6907 7345 4377 |
| 2640.4 | 7.06 | 7.98 | 2.83 | 7014 7460 4445 |
| 2680.4 | 7.06 | 7.98 | 2.83 | 7122 7574 4512 |
| 2720.4 | 7.06 | 7.99 | 2.83 | 7230 7688 4580 |
| 2760.4 | 7.06 | 7.99 | 2.83 | 7337 7803 4647 |
| 2800.4 | 7.07 | 7.99 | 2.83 | 7445 7917 4715 |
| 2840.4 | 7.07 | 8.00 | 2.83 | 7552 8032 4782 |
| 2880.4 | 7.07 | 8.00 | 2.84 | 7660 8146 4850 |
| 2920.4 | 7.07 | 8.00 | 2.84 | 7767 8260 4918 |
| 2960.4 | 7.08 | 8.00 | 2.84 | 7874 8375 4985 |
| 3000.4 | 7.08 | 8.00 | 2.84 | 7982 8489 5053 |

Where some of the whole tensor's principal values are negative and others positive the crystal is hyperbolic, and guides light on cones. These are the ranges over which the number of negative values stays the same, leaving out those narrower than 3 cm⁻¹:

| From (cm⁻¹) | To (cm⁻¹) | Signs |
| --- | --- | --- |
| 64 | 74 | one principal value negative |
| 76 | 91 | one principal value negative |
| 102 | 107 | two negative |
| 109 | 137 | two negative |
| 138 | 141 | one principal value negative |
| 302 | 313 | one principal value negative |
| 323 | 382 | one principal value negative |
| 383 | 397 | two negative |
| 397 | 405 | one principal value negative |
| 406 | 413 | one principal value negative |
| 413 | 417 | two negative |
| 418 | 428 | one principal value negative |
| 429 | 438 | two negative |
| 442 | 448 | one principal value negative |
| 455 | 470 | one principal value negative |
| 495 | 504 | one principal value negative |
| 527 | 535 | one principal value negative |

A flat face binds a surface polariton near where ε rises through −1, and a small sphere resonates where it rises through −2. Taking each axis as if it were isotropic, and leaving out crossings that lie within 1 cm⁻¹ of a mode with strength along that axis:

| Axis | ε = −1 (cm⁻¹) | ε = −2 (cm⁻¹) |
| --- | --- | --- |
| x | 139, 151, 445, 464 | 137, 150, 460 |
| y | 63, 91, 135, 164, 312, 391, 416, 435 | 63, 91, 133, 164, 312, 385, 415, 433 |
| z | 502, 532 | 501, 531 |

With a break of under 0.5 cm⁻¹ taken as none, the widest band in which ε is under −1 is 382.5–444.9 cm⁻¹ along x, 322.4–390.8 cm⁻¹ along y and 494.9–502.4 cm⁻¹ along z. Such a band can end within 1 cm⁻¹ of a mode, and so at a crossing that the table leaves out.

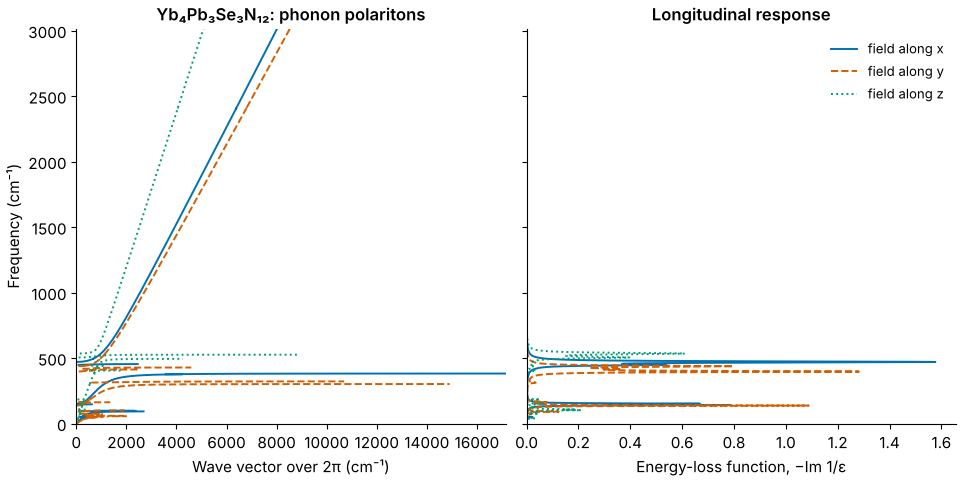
Left: the dispersion of light in polymorph S25 of Yb4Pb3Se3N12, without damping, for a field along each Cartesian axis. No wave travels where a curve is missing. Right: the energy-loss function with the assumed widths, which peaks at the longitudinal frequencies.

The widest ranges over which it is hyperbolic without a break, on a grid with steps of 0.50 cm⁻¹, are 323–448, 109–141 and 455–470 cm⁻¹.

## Isotope shifts of the vibrations: polymorph S25 of Yb4Pb3Se3N12

The modes are from r²SCAN+rVV10 with a Hubbard U of 4.37 eV on Yb, in our DFT code. The log of the vibrations tells of the spins and the U. The modes at 10i cm⁻¹ (A), 10 cm⁻¹ (A), 11 cm⁻¹ (A), 14 cm⁻¹ (A) and 28 cm⁻¹ (A) can't be told from zero, as the noise in the force constants is worth up to 33 cm⁻¹ there. Such modes are left out below.

Changing an isotope changes the masses and leaves the force constants alone, so the shifts show which atoms each line belongs to. The dynamical matrix was built again from the force constants that were calculated for the vibrations at Γ, with each of the elements below in turn given another mass, and modes were paired by the overlap of their eigenvectors. A star marks a pair whose squared overlap is under 0.7, where the new mass mixes neighbouring modes and the shift means little. The masses are physical constants.

| Element | Usual mass (amu) | Substituted mass (amu) |
| --- | --- | --- |
| N | 14.007 | 15.000 |
| Se | 78.971 | 81.917 |

| cm⁻¹ | Symmetry | N's share (%), and shift with ¹⁵N (cm⁻¹) | Se's share (%), and shift with ⁸²Se (cm⁻¹) |
| --- | --- | --- | --- |
| 21.2 | A | 5, -0.04 | 13, -0.05 |
| 26.0 | A | 97, -0.85 | 1, 0.00 |
| 31.0 | A | 96, -1.00 | 0, 0.00 |
| 35.9 | A | 2, -0.03 | 6, -0.04 |
| 39.9 | A | 21, -0.13 | 13, -0.10 |
| 40.5 | A | 91, -1.41 | 1, -0.01 |
| 43.2 | A | 58, -1.18 | 1, 0.00 |
| 44.0 | A | 43, -0.30 | 1, -0.01 |
| 46.4 | A | 95, -1.47 | 1, -0.01 |
| 48.4 | A | 93, -1.56 | 2, -0.02 |
| 49.1 | A | 3, -0.04 | 0, 0.00 |
| 50.1 | A | 8, -0.12 | 15, -0.14 |
| 54.8 | A | 94, -1.72 | 3, -0.04 |
| 56.7 | A | 15, -0.32 | 63, -0.65 |
| 59.4 | A | 56, -1.48 | 31, -0.41 |
| 61.2 | A | 59, -1.00 | 29, -0.28 |
| 63.8 | A | 72, -1.35 | 17, -0.17 |
| 65.2 | A | 99, -2.17 | 0, 0.00 |
| 70.1 | A | 2, -0.06 | 15, -0.18 |
| 72.0 | A | 100, -2.42 | 0, 0.00 |
| 73.8 | A | 100, -2.47 | 0, 0.00 |
| 76.2 | A | 16, -0.75 | 14, -0.22 |
| 76.7 | A | 10, -0.16 | 17, -0.20 |
| 82.5 | A | 73, -1.79 | 2, -0.03 |
| 85.2 | A | 99, -2.82 | 0, -0.01 |
| 93.1 | A | 43, -2.73* | 49, -1.22 |
| 93.7 | A | 53, -0.35* | 40, -0.34 |
| 95.9 | A | 4, -0.06 | 83, -1.38 |
| 98.7 | A | 0, 0.00 | 90, -1.61 |
| 99.4 | A | 3, -0.10 | 40, -0.76 |
| 100.3 | A | 2, -0.06 | 20, -0.37 |
| 102.0 | A | 0, -0.01 | 67, -1.21 |
| 105.1 | A | 100, -3.52 | 0, 0.00 |
| 107.2 | A | 1, -0.05 | 24, -0.48 |
| 123.8 | A | 2, -0.08 | 14, -0.31 |
| 144.4 | A | 0, -0.02 | 1, -0.02 |
| 147.6 | A | 1, -0.06 | 1, 0.00 |
| 148.0 | A | 1, -0.04 | 46, -1.26 |
| 150.2 | A | 1, -0.03 | 47, -1.25 |
| 162.9 | A | 1, -0.07 | 0, -0.01 |
| 168.5 | A | 0, -0.01 | 0, 0.00 |
| 183.4 | A | 1, -0.04 | 74, -2.43 |
| 302.1 | A | 94, -9.57 | 0, -0.02 |
| 322.3 | A | 96, -10.38 | 1, -0.05 |
| 376.1 | A | 95, -11.99 | 1, -0.04 |
| 382.4 | A | 94, -12.15 | 0, -0.03 |
| 405.6 | A | 98, -13.45 | 0, -0.03 |
| 413.2 | A | 99, -13.84 | 0, -0.03 |
| 419.2 | A | 100, -14.05 | 0, 0.00 |
| 428.2 | A | 100, -14.35 | 0, -0.01 |
| 440.6 | A | 98, -14.60 | 1, -0.04 |
| 454.5 | A | 98, -15.05 | 0, 0.00 |
| 494.9 | A | 95, -15.73 | 0, 0.00 |
| 526.1 | A | 95, -16.87 | 0, 0.00 |
| 2405.6 | A | 100, -81.00 | 0, 0.00 |
| 2405.7 | A | 100, -81.00 | 0, 0.00 |
| 2411.0 | A | 100, -81.18 | 0, 0.00 |
| 2412.0 | A | 100, -81.21 | 0, 0.00 |

For a small change of mass, or a mode that the element dominates, and unless the mode mixes with a near one of its own symmetry, a shift is close to ω[√(1 − s(1 − m/m′)) − 1], where m and m′ are the two masses and s is the element's share of the kinetic energy. That is exact for a diatomic molecule, and for any mode to first order in the change of mass. For the mode at 2412 cm⁻¹ (A) with ¹⁵N that is 2412.0 × [√(1 − 1.000 × 0.0662) − 1] = -81.21 cm⁻¹, against -81.21 from the whole matrix. The shifts are harmonic, and leave out the change of volume and the disorder of a mixture of isotopes.

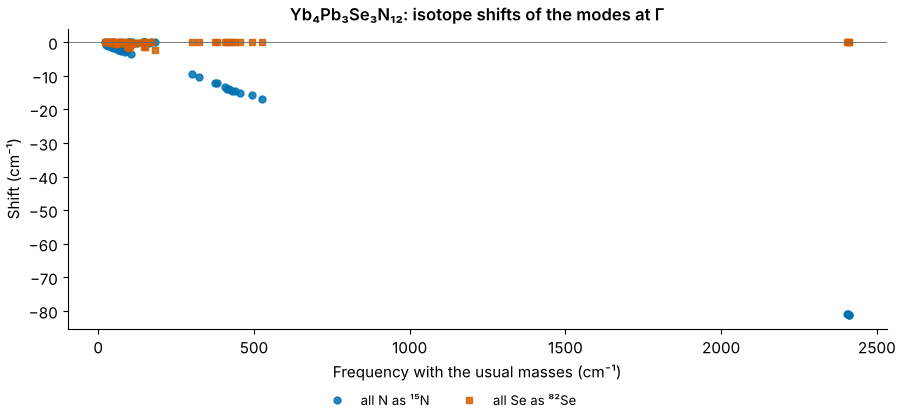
How far each real mode at Γ of polymorph S25 of Yb4Pb3Se3N12 moves when all atoms of one element are given another isotope's mass.

